# Simulated properties of Ho2Re3H18, polymorph S24

The nominal charges in Ho2Re3H18 are Ho +3, Re +4 and H -1. A structure search gave the polymorphs and their orderings their names. “The learned potential” is the interatomic potential of that search. Our DFT code, like VASP, is a plane-wave DFT code. r²SCAN+EpsX is a hybrid whose share of exact exchange is set by the crystal's calculated ε∞. These logs supplement a report on the compound, whose other calculations supply the inputs that aren't derived here.

S24, an ordered state, as relaxed in r²SCAN+rVV10 with no U, in fractional coordinates:
P1; a 4.565, b 8.367, c 9.504, α 104.7, β 91.5, γ 105.7
Ho 0.718 0.784 0.615
Ho 0.057 0.421 0.772
Ho 0.694 0.780 0.132
Ho 0.008 0.435 0.302
Re 0.513 0.385 0.536
Re 0.247 0.825 0.890
Re 0.875 0.100 0.921
Re 0.504 0.389 0.047
Re 0.228 0.830 0.390
Re 0.872 0.108 0.434
H 0.483 0.059 0.911
H 0.694 0.231 0.584
H 0.203 0.228 0.588
H 0.275 0.812 0.708
H 0.066 0.975 0.523
H 0.593 0.472 0.902
H 0.179 0.716 0.513
H 0.077 0.984 0.805
H 0.875 0.515 0.571
H 0.220 0.241 0.881
H 0.771 0.293 0.939
H 0.570 0.449 0.719
H 0.657 0.883 0.873
H 0.296 0.521 0.584
H 0.930 0.685 0.791
H 0.431 0.673 0.874
H 0.770 0.099 0.745
H 0.557 0.979 0.519
H 0.556 0.275 0.166
H 0.782 0.092 0.090
H 0.152 0.243 0.081
H 0.183 0.727 0.212
H 0.056 0.979 0.006
H 0.553 0.495 0.409
H 0.032 0.694 0.977
H 0.071 0.977 0.314
H 0.856 0.521 0.106
H 0.212 0.249 0.388
H 0.651 0.239 0.388
H 0.478 0.507 0.211
H 0.538 0.974 0.315
H 0.271 0.510 0.037
H 0.864 0.705 0.358
H 0.470 0.709 0.365
H 0.861 0.119 0.263
H 0.355 0.905 0.073
Ho has 14 or 15 H at 2.22–2.72 Å (uncounted ones from 2.67); Re has 8 or 9 H at 1.65–1.94 Å (uncounted ones from 2.02).
By those neighbours, the Ho polyhedra share corners, edges and faces with one another and form a three-dimensional network; the Re polyhedra share corners and edges with one another and form chains. All the bonds between cations and anions together form a three-dimensional network.

A calculation below may use another cell or other axes, or relax the structure again.

## Magnetism of Ho2Re3H18, polymorph S24

These runs look for the magnetic ground state. They fix a Hubbard U, try several fillings of the open shells, and go on to compare spin orders where there are any to compare.

Starting structure, polymorph S24, as r²SCAN+rVV10 relaxed it
atoms  volume (Å³ an atom)
46     7.309

Our DFT code, linear response in r²SCAN+U, polymorph S24, in a first state, with U in = Ho 4.0 eV, Re 4.0 eV, cell repeated 2×1×1
Crystal: 92 atoms, lattice volume = 672.403 Å³
Ho (atom 36 and its equivalents): n₀ = 10.0077, χ₀ = -0.0285 eV⁻¹, χ = -0.0274 eV⁻¹, U = 1.292 eV
Ho (atom 37 and its equivalents): n₀ = 10.0092, χ₀ = -0.0306 eV⁻¹, χ = -0.0293 eV⁻¹, U = 1.331 eV
Ho (atom 38 and its equivalents): n₀ = 10.0079, χ₀ = -0.0303 eV⁻¹, χ = -0.0290 eV⁻¹, U = 1.424 eV
Ho (atom 39 and its equivalents): n₀ = 10.0098, χ₀ = -0.0339 eV⁻¹, χ = -0.0322 eV⁻¹, U = 1.528 eV
Re (atom 40 and its equivalents): n₀ = 6.2848, χ₀ = -0.5158 eV⁻¹, χ = -0.1860 eV⁻¹, U = 3.426 eV
Re (atom 41 and its equivalents): n₀ = 6.2770, χ₀ = -0.4751 eV⁻¹, χ = -0.1816 eV⁻¹, U = 3.391 eV
Re (atom 42 and its equivalents): n₀ = 6.2636, χ₀ = -0.5120 eV⁻¹, χ = -0.1887 eV⁻¹, U = 3.330 eV
Re (atom 43 and its equivalents): n₀ = 6.2795, χ₀ = -0.4803 eV⁻¹, χ = -0.1853 eV⁻¹, U = 3.305 eV
(the other sites' lines are left out, though they count in each element's mean)

Mean energy of the shell's filled levels (eV), polymorph S24, and the U at which r²SCAN+U meets HSE06: U in + (HSE06 − at U in) / (at U in + 1 − at U in)
element  measured from                      HSE06   at U in  at U in + 1  U (eV)
Ho       the mean of the filled H s levels  -1.612  -2.043   -2.633       3.27

Our DFT code, linear response in r²SCAN+U, polymorph S24, in the lowest state of an earlier search, with U in = Ho 3.27 eV, Re 3.39 eV, cell repeated 2×1×1
Crystal: 92 atoms, lattice volume = 672.403 Å³
Ho (atom 36 and its equivalents): n₀ = 10.0187, χ₀ = -0.0440 eV⁻¹, χ = -0.0400 eV⁻¹, U = 2.196 eV
Ho (atom 37 and its equivalents): n₀ = 10.0220, χ₀ = -0.0499 eV⁻¹, χ = -0.0447 eV⁻¹, U = 2.263 eV
Ho (atom 38 and its equivalents): n₀ = 10.0199, χ₀ = -0.0500 eV⁻¹, χ = -0.0444 eV⁻¹, U = 2.467 eV
Ho (atom 39 and its equivalents): n₀ = 10.0243, χ₀ = -0.0581 eV⁻¹, χ = -0.0504 eV⁻¹, U = 2.569 eV
Re (atom 40 and its equivalents): n₀ = 6.2765, χ₀ = -0.5288 eV⁻¹, χ = -0.1874 eV⁻¹, U = 3.433 eV
Re (atom 41 and its equivalents): n₀ = 6.2674, χ₀ = -0.4854 eV⁻¹, χ = -0.1829 eV⁻¹, U = 3.395 eV
Re (atom 42 and its equivalents): n₀ = 6.2514, χ₀ = -0.5224 eV⁻¹, χ = -0.1901 eV⁻¹, U = 3.331 eV
Re (atom 43 and its equivalents): n₀ = 6.2712, χ₀ = -0.4902 eV⁻¹, χ = -0.1867 eV⁻¹, U = 3.309 eV
(the other sites' lines are left out, though they count in each element's mean)

Our DFT code, linear response in r²SCAN+U, polymorph S24, in the lowest state of an earlier search, with U in = Ho 2.37 eV, Re 3.4 eV, cell repeated 2×1×1
Crystal: 92 atoms, lattice volume = 672.403 Å³
Ho (atom 36 and its equivalents): n₀ = 10.0390, χ₀ = -0.0943 eV⁻¹, χ = -0.0677 eV⁻¹, U = 4.117 eV
Ho (atom 37 and its equivalents): n₀ = 10.0464, χ₀ = -0.1025 eV⁻¹, χ = -0.0757 eV⁻¹, U = 3.376 eV
Ho (atom 38 and its equivalents): n₀ = 10.0447, χ₀ = -0.1649 eV⁻¹, χ = -0.0879 eV⁻¹, U = 5.275 eV
Ho (atom 39 and its equivalents): n₀ = 10.0521, χ₀ = -0.1303 eV⁻¹, χ = -0.0874 eV⁻¹, U = 3.681 eV
Re (atom 40 and its equivalents): n₀ = 6.2729, χ₀ = -0.5304 eV⁻¹, χ = -0.1879 eV⁻¹, U = 3.426 eV
Re (atom 41 and its equivalents): n₀ = 6.2659, χ₀ = -0.4881 eV⁻¹, χ = -0.1833 eV⁻¹, U = 3.396 eV
Re (atom 42 and its equivalents): n₀ = 6.2499, χ₀ = -0.5253 eV⁻¹, χ = -0.1904 eV⁻¹, U = 3.333 eV
Re (atom 43 and its equivalents): n₀ = 6.2695, χ₀ = -0.4929 eV⁻¹, χ = -0.1871 eV⁻¹, U = 3.309 eV
(the other sites' lines are left out, though they count in each element's mean)

Our DFT code, linear response in r²SCAN+U, polymorph S24, in the lowest state of the search below, with U in = Ho 4.11 eV, Re 3.4 eV, cell repeated 2×1×1
Crystal: 92 atoms, lattice volume = 672.403 Å³
Ho (atom 36 and its equivalents): n₀ = 10.0071, χ₀ = -0.0279 eV⁻¹, χ = -0.0270 eV⁻¹, U = 1.246 eV
Ho (atom 37 and its equivalents): n₀ = 10.0086, χ₀ = -0.0300 eV⁻¹, χ = -0.0289 eV⁻¹, U = 1.267 eV
Ho (atom 38 and its equivalents): n₀ = 10.0073, χ₀ = -0.0297 eV⁻¹, χ = -0.0285 eV⁻¹, U = 1.372 eV
Ho (atom 39 and its equivalents): n₀ = 10.0092, χ₀ = -0.0330 eV⁻¹, χ = -0.0314 eV⁻¹, U = 1.464 eV
Re (atom 40 and its equivalents): n₀ = 6.2784, χ₀ = -0.5281 eV⁻¹, χ = -0.1872 eV⁻¹, U = 3.436 eV
Re (atom 41 and its equivalents): n₀ = 6.2687, χ₀ = -0.4839 eV⁻¹, χ = -0.1827 eV⁻¹, U = 3.396 eV
Re (atom 42 and its equivalents): n₀ = 6.2527, χ₀ = -0.5209 eV⁻¹, χ = -0.1899 eV⁻¹, U = 3.331 eV
Re (atom 43 and its equivalents): n₀ = 6.2724, χ₀ = -0.4889 eV⁻¹, χ = -0.1864 eV⁻¹, U = 3.311 eV
(the other sites' lines are left out, though they count in each element's mean)

Mean energy of the shell's filled levels (eV), polymorph S24, and the U at which r²SCAN+U meets HSE06: U in + (HSE06 − at U in) / (at U in + 1 − at U in)
element  measured from                      HSE06   at U in  at U in + 1  U (eV)
Ho       the mean of the filled H s levels  -1.612  -2.073   -2.662       3.33

U by element, polymorph S24. The U used comes from the state before the last search, as the mean over that element's sites, and the last column is how far it moves when recalculated in that search's lowest state
element  U used (eV)  from             change (eV)
Ho       4.11         linear response  -0.78
Re       3.4          linear response  0.0
Ho's change is to a value matched to HSE06, as the linear response in that state was unusable, so it mixes two definitions of U

Occupation-matrix control in r²SCAN+U, polymorph S24, Ho with 10 electrons: 48 of 48 starts converged, and the lowest 19 end within 1 meV an ion of each other.

above lowest (eV an ion)  gap (eV)  moments (μB)
0.0000                    0.34      Ho |m| 3.96 to 3.97 Re |m| 0.00 to 0.01

Occupation-matrix control in r²SCAN+U, polymorph S24, Re with 3 electrons on two of the cell's six Re ions, over which the whole cell's energy is shared, while the others start as they last ended: 12 of 12 starts converged, and the lowest 12 end within 1 meV an ion of each other
above lowest (eV an ion)  gap (eV)  moments (μB)
0.0000                    0.34      Ho |m| 3.96 to 3.97 Re |m| 0.00 to 0.01

Occupation-matrix control in r²SCAN+U, polymorph S24, Re with 4 electrons on two of the cell's six Re ions, over which the whole cell's energy is shared, while the others start as they last ended: 9 of 9 starts converged, and the lowest 9 end within 1 meV an ion of each other
above lowest (eV an ion)  gap (eV)  moments (μB)
0.0000                    0.34      Ho |m| 3.96 to 3.97 Re |m| 0.00 to 0.01

Occupation-matrix control in r²SCAN+U, polymorph S24, Re with 2 electrons on two of the cell's six Re ions, over which the whole cell's energy is shared, while the others start as they last ended: 12 of 12 starts converged, and the lowest 12 end within 1 meV an ion of each other
above lowest (eV an ion)  gap (eV)  moments (μB)
0.0000                    0.34      Ho |m| 3.96 to 3.97 Re |m| 0.00 to 0.01

U-ramping in r²SCAN+U, polymorph S24
share of U  E (eV)         gap (eV)
0           -111195.91146  0.0
0.1         -111193.52857  0.013
0.2         -111191.17211  0.036
0.4         -111186.53948  0.106
0.6         -111182.01195  0.257
0.8         -111177.5723   0.337
1           -111173.19921  0.377

The routes to the ground state at that U, polymorph S24. Each is named for its start, which the run is free to leave. The fillings tried have the nominal charge's count of electrons, or one within an electron of it. Where none of them beat the state that the search began with, an element's lowest filling is that state's
route                          E (eV)         gap (eV)  moments (μB)
lowest of all                  -111173.21559  0.339     Ho +3.97,+3.97,+3.96,+3.96 Re -0.01,-0.01,-0.00,-0.01,-0.01,+0.00
each element's lowest filling  -111173.21558  0.34      Ho +3.97,+3.97,+3.96,+3.96 Re -0.01,-0.01,-0.00,-0.01,-0.01,+0.00
Our code's search              -111173.21558  0.339     Ho +3.97,+3.97,+3.96,+3.96 Re -0.01,-0.01,-0.00,-0.01,-0.01,+0.00
U-ramping                      -111173.19921  0.377     Ho +3.96,+3.97,-3.96,+3.96 Re -0.01,+0.00,-0.00,+0.00,-0.00,+0.00

Unlike fillings after relaxation of the cell and atoms in r²SCAN+U+D4, polymorph S24. The spin orders are calculated on filling 2
state      atoms  volume (Å³ an atom)  space group  E (eV)         gap (eV)  moments (μB)
filling 1  46     7.392                P1           -111176.11662  0.539     Ho +3.96,+3.96,+3.96,+3.96 Re -0.01,-0.01,-0.00,-0.01,-0.01,+0.00
filling 2  46     7.392                P1           -111176.11673  0.539     Ho +3.96,+3.96,+3.96,+3.96 Re -0.01,-0.01,-0.00,-0.01,-0.01,+0.00

The primitive cell to which the supercells and wavevectors below refer, and its spins, polymorph S24
a =   4.5679   0.0031  -0.0056  (Å; length 4.568)
b =  -2.2577   8.0898   0.0486  (Å; length 8.399)
c =  -0.2550  -2.5531   9.1859  (Å; length 9.538)
element  fractional position   moment (μB)
Ho       0.7065 0.7811 0.6147  +3.96
Ho       0.0603 0.4222 0.7776  +3.96
Ho       0.6981 0.7789 0.1321  +3.96
Ho       0.9984 0.4400 0.3059  +3.96

The order that is called the lowest from here on, polymorph S24
uududdud in 200/010/001

Our DFT code, HSE06, polymorph S24, the lowest order, run in supercell 200/010/001
Crystal: 92 atoms, lattice volume = 680.072 Å³
Magnetization: 0.0000 μB (210.0000 up, 210.0000 down)
Absolute magnetization: 32.4673 μB (∫|ρ↑−ρ↓|, with the PAW one-centre terms)
E sigma→0 (E₀):  -222151.617214 eV

Our DFT code, HSE06, polymorph S24, a rival (uudddduu in 200/010/001), run in supercell 200/010/001
Crystal: 92 atoms, lattice volume = 680.072 Å³
Magnetization: 0.0000 μB (210.0000 up, 210.0000 down)
Absolute magnetization: 32.4125 μB (∫|ρ↑−ρ↓|, with the PAW one-centre terms)
E sigma→0 (E₀):  -222151.616735 eV

That rival above the lowest order, polymorph S24. It is the closest among the orders that fit one supercell with the lowest, kept their moments before the hybrid and differ from it in the fitted pairs' alignments. The hybrid's difference is rounded to a hundredth of a meV
functional  meV a primitive cell
r²SCAN+U    0.171
HSE06       0.240
other orders that lie below that rival in r²SCAN+U and weren't run in HSE06: 1, the nearest within 0.147 meV of the lowest

No Monte Carlo for polymorph S24, as the fit doesn't determine the couplings: it misses an order that is left out by over two fifths of the rms energy
range of the orders' energies, a spin, over k_B (K): 1.92

The lowest order after its own relaxation in r²SCAN+U+D4, polymorph S24. A supercell has its own k-mesh, so this energy doesn't compare with the primitive cell's
state         atoms  volume (Å³ an atom)  space group  E (eV)         gap (eV)  moments (μB)
lowest order  92     7.398                P1           -222352.18419  0.475     Ho +3.96,+3.96,-3.96,+3.96,-3.96,-3.96,+3.96,-3.96 Re |m| 0.00 to 0.01



Our DFT code, the lowest of the runs with spin–orbit coupling, polymorph S24. Fully relativistic potentials give this energy a zero of its own.
r²SCAN+U gives a shell that isn't half full too little orbital moment, in an f shell by several times, so its orbital and total moments here are unreliable
Magnetization: |M| = 0.0000 μB,  M = (-0.0000, -0.0000, +0.0000) μB
E sigma→0 (E₀):  -221883.481021 eV
--- Hubbard shell moments (per corrected site; Tr N in electrons; μ in μ_B) ---
  shell 0 (Ho): Tr N=10.0064  μ_S=(+0.0000, +3.8891, +0.0001)  μ_L=(+0.0000, +1.0625, +0.0017)  μ=(+0.0001, +4.9515, +0.0018)
  shell 1 (Ho): Tr N=10.0095  μ_S=(+0.0001, +3.8863, -0.0000)  μ_L=(+0.0015, +1.0638, +0.0006)  μ=(+0.0016, +4.9501, +0.0006)
  shell 2 (Ho): Tr N=10.0064  μ_S=(+0.0003, -3.8885, +0.0000)  μ_L=(+0.0034, -1.0638, +0.0008)  μ=(+0.0037, -4.9522, +0.0008)
  shell 3 (Ho): Tr N=10.0072  μ_S=(+0.0001, +3.8886, -0.0002)  μ_L=(+0.0016, +1.0641, -0.0021)  μ=(+0.0017, +4.9527, -0.0022)
  shell 4 (Re): Tr N=6.2641  μ_S=(-0.0002, -0.0276, -0.0000)  μ_L=(-0.0014, -0.0004, +0.0001)  μ=(-0.0017, -0.0280, +0.0001)
  (the other shells' lines are left out)

Our DFT code, high-frequency dielectric tensor by linear response in HSE06, polymorph S24, and the hybrid's share of exact exchange
 11.163    0.459   -0.173
  0.460    8.718    0.436
 -0.176    0.436    7.799
3 / trace = 3 / 27.679 = 0.108
Our DFT code warned that the k-mesh looks too coarse for this response.

On the structure relaxed in r2SCAN+EpsX+D4, polymorph S24 (92 atoms, P1, 7.312 Å³ an atom). The gaps are between the points of a coarse k-mesh, and so are upper limits
method and order                E (eV)         gap (eV)  net moment (μB)  moments (μB)
r2SCAN+EpsX+D4, lowest order    -222364.46293  0.498     0.0              Ho +3.95,+3.94,-3.94,+3.94,-3.95,-3.94,+3.94,-3.94 Re |m| 0.00 to 0.02
r2SCAN+EpsX+D4, parallel spins  -222364.45527  0.345     32.0             Ho +3.95,+3.94,+3.94,+3.94,+3.95,+3.94,+3.94,+3.94 Re |m| 0.00 to 0.01
HSE06+D4, lowest order          -222165.12536  0.338     0.0              Ho +3.96,+3.96,-3.95,+3.96,-3.96,-3.96,+3.95,-3.96 Re |m| 0.00 to 0.01

The lowest order's own cell after that relaxation, and its moments over 0.3 μB, polymorph S24
a =   2.2592  -8.0508  -0.0122  (Å; length 8.362)
b =  -9.1198   0.0001  -0.0098  (Å; length 9.120)
c =   0.2317   2.5755  -9.1574  (Å; length 9.515)
element  fractional position   moment (μB)
Ho       0.2174 0.1441 0.3838  +3.95
Ho       0.5794 0.4717 0.2250  +3.94
Ho       0.2179 0.1506 0.8690  -3.94
Ho       0.5637 0.4974 0.6981  +3.94
Ho       0.2174 0.6441 0.3838  -3.95
Ho       0.5794 0.9717 0.2250  -3.94
Ho       0.2179 0.6506 0.8690  +3.94
Ho       0.5637 0.9974 0.6981  -3.94

### Limits

An order is the lowest only among the collinear ones that were tried, and on the one state of the open shells that they started from. Any temperature is for classical spins with fitted couplings. For an open f shell that isn't half filled, those leave out the shell's large anisotropy, and the temperature is no prediction.

## Charges and bonding of Ho2Re3H18 in polymorph S24

It is one ordered structure, in space group P1.

Bader's analysis divides space at the surfaces across which the electron density has no gradient, so that each nucleus has a basin. The basins were found in the density of all electrons, rebuilt from the projector-augmented waves, with the weights of Yu and Trinkle in critic2. The smooth valence density was then added up in them, since a grid can't resolve the cusps at the nuclei.

The cell has 46 atoms, and these vectors in Å, which fix the axes x, y and z and all fractional coordinates: a₁ = (4.5650, 0.0002, -0.0037); a₂ = (-2.2613, 8.0554, 0.0055); a₃ = (-0.2494, -2.5893, 9.1416). The 4f electrons of Ho are kept in the core, so their levels, moments and transitions are left out. The density is that of r²SCAN+rVV10 in VASP at 600 eV, on a 5×3×3 mesh of k-points, and is tabulated on a grid of 72×120×144 points.

```
       N       E                     dE             d eps       ncg     rms          rms(c)
DAV:   1    -0.586147554130E+03   -0.58615E+03   -0.68458E-05  7148   0.675E-02    0.911E-02
DAV:   2    -0.586147553862E+03    0.26785E-06   -0.53263E-06  5140   0.143E-02    0.987E-02
DAV:   3    -0.586147558457E+03   -0.45955E-05   -0.42950E-06  4444   0.198E-02    0.133E-01
DAV:   4    -0.586147553622E+03    0.48353E-05   -0.37705E-06  4140   0.212E-02    0.571E-02
DAV:   5    -0.586147553684E+03   -0.62246E-07   -0.26401E-06  4140   0.107E-02
   1 F= -.58614755E+03 E0= -.58614751E+03  d E =-.890019E-04
```

This is critic2's table, with the atoms in order of atomic number. Volumes are in bohr³, each of 0.14818 Å³. The last column has the valence electrons in each basin, and the columns cp, ncp and mult, which label the sites, aren't used. Nor are Pop and Lap, the sums of the whole density and its Laplacian, which the cusps spoil.

```
* Integrated atomic properties
# Integrable properties 1 to 4
# Id   cp   ncp   Name  Z   mult     Volume            Pop             Lap          electrons
  1    1    1      H    1   --   2.90935978E+01  1.19017220E+00 -8.09849820E-01  1.18951094E+00
  2    2    2      H    1   --   3.50992792E+01  1.34147603E+00  6.72620902E-01  1.33746834E+00
  3    3    3      H    1   --   3.80687245E+01  1.35773639E+00  2.56439471E-03  1.35340568E+00
  4    4    4      H    1   --   3.95867567E+01  1.39506332E+00 -4.62706577E+00  1.38897133E+00
  5    5    5      H    1   --   3.85068219E+01  1.38278671E+00 -1.30504466E-01  1.37824216E+00
  6    6    6      H    1   --   3.79367641E+01  1.36353009E+00  9.79542643E-02  1.35920174E+00
  7    7    7      H    1   --   3.41416074E+01  1.35353212E+00  1.72143613E+00  1.34748967E+00
  8    8    8      H    1   --   3.36448077E+01  1.27348534E+00  1.03201465E+00  1.26991980E+00
  9    9    9      H    1   --   3.55099561E+01  1.39087444E+00 -3.51060610E-01  1.38445166E+00
  10   10   10     H    1   --   3.62269271E+01  1.33827801E+00  3.73700049E-01  1.33386132E+00
  11   11   11     H    1   --   3.29857226E+01  1.38051724E+00  1.78059063E+00  1.37667476E+00
  12   12   12     H    1   --   3.59975133E+01  1.35284368E+00 -1.29593455E+00  1.34637184E+00
  13   13   13     H    1   --   2.63549357E+01  1.25472272E+00  3.03636784E-01  1.25130808E+00
  14   14   14     H    1   --   3.70163250E+01  1.41597761E+00  3.31550521E-01  1.40879173E+00
  15   15   15     H    1   --   3.51057299E+01  1.35523361E+00 -2.97330707E-01  1.34860394E+00
  16   16   16     H    1   --   3.72576583E+01  1.38816124E+00  2.21415752E+00  1.38140246E+00
  17   17   17     H    1   --   4.63238602E+01  1.35492745E+00 -4.60047268E-01  1.35100684E+00
  18   18   18     H    1   --   3.54532444E+01  1.35117085E+00 -8.24651948E-01  1.34707120E+00
  19   19   19     H    1   --   4.36967269E+01  1.35415408E+00 -1.34396211E+00  1.34925760E+00
  20   20   20     H    1   --   3.51238924E+01  1.26307592E+00  6.92058183E-01  1.26091555E+00
  21   21   21     H    1   --   3.29924904E+01  1.26422790E+00  3.38340901E-02  1.26153765E+00
  22   22   22     H    1   --   3.55771098E+01  1.35200053E+00 -6.41766539E+00  1.34634114E+00
  23   23   23     H    1   --   3.26957221E+01  1.26271153E+00 -9.80421053E-01  1.26027650E+00
  24   24   24     H    1   --   3.59246680E+01  1.38645654E+00  1.33794172E+00  1.38026616E+00
  25   25   25     H    1   --   3.63875929E+01  1.34736810E+00  4.07891074E-01  1.34139729E+00
  26   26   26     H    1   --   3.60229554E+01  1.35355116E+00  4.46219278E-02  1.34942327E+00
  27   27   27     H    1   --   3.48925042E+01  1.37677517E+00 -4.14964000E-01  1.37008212E+00
  28   28   28     H    1   --   3.35532445E+01  1.33152263E+00  2.47508952E-01  1.32731558E+00
  29   29   29     H    1   --   3.16814413E+01  1.31699554E+00 -1.93637817E-01  1.31293124E+00
  30   30   30     H    1   --   3.29124650E+01  1.33566813E+00  2.64124457E-01  1.32948907E+00
  31   31   31     H    1   --   3.21773690E+01  1.31811842E+00 -1.03771038E-01  1.31415068E+00
  32   32   32     H    1   --   3.66052236E+01  1.34595493E+00  8.04019529E-01  1.34095307E+00
  33   33   33     H    1   --   3.44180113E+01  1.38218204E+00  2.90076604E-01  1.37578621E+00
  34   34   34     H    1   --   3.35466716E+01  1.36630463E+00  1.00958131E-01  1.36064906E+00
  35   35   35     H    1   --   3.32126969E+01  1.20389906E+00 -1.24849003E+00  1.20063523E+00
  36   36   36     H    1   --   4.08719086E+01  1.35430535E+00  6.40272352E+00  1.34867035E+00
  37   37   37     Ho   67  --   9.88819543E+01  6.30424312E+01 -1.30108096E+00  7.10866246E+00
  38   38   38     Ho   67  --   9.88299286E+01  6.26053028E+01  4.45272156E-01  7.10541670E+00
  39   39   39     Ho   67  --   9.98913326E+01  6.43268412E+01 -2.34660456E-01  7.08987539E+00
  40   40   40     Ho   67  --   9.93078169E+01  6.13489711E+01  1.76602401E+00  7.10375266E+00
  41   41   41     Re   75  --   1.01318084E+02  7.57253744E+01 -3.42742790E-01  1.43595108E+01
  42   42   42     Re   75  --   9.74629146E+01  7.71720229E+01  2.79873399E+00  1.42297159E+01
  43   43   43     Re   75  --   9.45553807E+01  7.42528401E+01 -1.40290567E+00  1.41665595E+01
  44   44   44     Re   75  --   1.00085771E+02  7.06906847E+01 -1.23594987E+00  1.42840427E+01
  45   45   45     Re   75  --   1.00857474E+02  6.94212898E+01 -8.45256095E-01  1.43460454E+01
  46   46   46     Re   75  --   1.01009967E+02  7.21134418E+01  6.95938223E-01  1.42225872E+01
------------------------------------------------------------------------------------------------
  Sum                            2.26880355E+03  7.38854961E+02 -5.82112136E-12  1.62000000E+02
```

critic2 took 2.8 s, reading the grids included, with 16 threads (Intel(R) Xeon(R) Processor).

The basins hold 162.000 of the cell's 162 valence electrons, and fill 336.20 of its 336.20 Å³. An atom's charge is the valence count that the calculation gives it, less the electrons N in its basin. Its radius is that of a sphere of the basin's volume.

| Site | Atoms | Fractional position | Valence | N | Charge (e) | Volume (Å³) | Radius (Å) |
| --- | --- | --- | --- | --- | --- | --- | --- |
| Ho1 | 1 | 0.718 0.784 0.615 | 9 | 7.109 | +1.891 | 14.65 | 1.52 |
| Ho2 | 1 | 0.057 0.421 0.772 | 9 | 7.105 | +1.895 | 14.65 | 1.52 |
| Ho3 | 1 | 0.695 0.780 0.132 | 9 | 7.090 | +1.910 | 14.80 | 1.52 |
| Ho4 | 1 | 0.008 0.435 0.302 | 9 | 7.104 | +1.896 | 14.72 | 1.52 |
| Re1 | 1 | 0.513 0.385 0.536 | 15 | 14.360 | +0.640 | 15.01 | 1.53 |
| Re2 | 1 | 0.247 0.825 0.890 | 15 | 14.230 | +0.770 | 14.44 | 1.51 |
| Re3 | 1 | 0.875 0.100 0.921 | 15 | 14.167 | +0.833 | 14.01 | 1.50 |
| Re4 | 1 | 0.504 0.389 0.047 | 15 | 14.284 | +0.716 | 14.83 | 1.52 |
| Re5 | 1 | 0.228 0.830 0.390 | 15 | 14.346 | +0.654 | 14.95 | 1.53 |
| Re6 | 1 | 0.872 0.107 0.434 | 15 | 14.223 | +0.777 | 14.97 | 1.53 |
| H1 | 1 | 0.483 0.059 0.911 | 1 | 1.190 | -0.190 | 4.31 | 1.01 |
| H2 | 1 | 0.694 0.231 0.584 | 1 | 1.337 | -0.337 | 5.20 | 1.07 |
| H3 | 1 | 0.203 0.228 0.588 | 1 | 1.353 | -0.353 | 5.64 | 1.10 |
| H4 | 1 | 0.275 0.812 0.708 | 1 | 1.389 | -0.389 | 5.87 | 1.12 |
| H5 | 1 | 0.066 0.975 0.523 | 1 | 1.378 | -0.378 | 5.71 | 1.11 |
| H6 | 1 | 0.593 0.472 0.902 | 1 | 1.359 | -0.359 | 5.62 | 1.10 |
| H7 | 1 | 0.179 0.716 0.513 | 1 | 1.347 | -0.347 | 5.06 | 1.06 |
| H8 | 1 | 0.077 0.984 0.805 | 1 | 1.270 | -0.270 | 4.99 | 1.06 |
| H9 | 1 | 0.875 0.515 0.571 | 1 | 1.385 | -0.385 | 5.26 | 1.08 |
| H10 | 1 | 0.220 0.241 0.881 | 1 | 1.334 | -0.334 | 5.37 | 1.09 |
| H11 | 1 | 0.771 0.293 0.939 | 1 | 1.377 | -0.377 | 4.89 | 1.05 |
| H12 | 1 | 0.570 0.449 0.719 | 1 | 1.346 | -0.346 | 5.33 | 1.08 |
| H13 | 1 | 0.657 0.883 0.873 | 1 | 1.251 | -0.251 | 3.91 | 0.98 |
| H14 | 1 | 0.296 0.521 0.584 | 1 | 1.409 | -0.409 | 5.49 | 1.09 |
| H15 | 1 | 0.930 0.685 0.791 | 1 | 1.349 | -0.349 | 5.20 | 1.07 |
| H16 | 1 | 0.431 0.673 0.874 | 1 | 1.381 | -0.381 | 5.52 | 1.10 |
| H17 | 1 | 0.770 0.099 0.745 | 1 | 1.351 | -0.351 | 6.86 | 1.18 |
| H18 | 1 | 0.557 0.979 0.519 | 1 | 1.347 | -0.347 | 5.25 | 1.08 |
| H19 | 1 | 0.556 0.275 0.166 | 1 | 1.349 | -0.349 | 6.48 | 1.16 |
| H20 | 1 | 0.782 0.092 0.090 | 1 | 1.261 | -0.261 | 5.20 | 1.08 |
| H21 | 1 | 0.152 0.243 0.081 | 1 | 1.262 | -0.262 | 4.89 | 1.05 |
| H22 | 1 | 0.183 0.727 0.212 | 1 | 1.346 | -0.346 | 5.27 | 1.08 |
| H23 | 1 | 0.056 0.979 0.006 | 1 | 1.260 | -0.260 | 4.85 | 1.05 |
| H24 | 1 | 0.553 0.495 0.409 | 1 | 1.380 | -0.380 | 5.32 | 1.08 |
| H25 | 1 | 0.032 0.694 0.977 | 1 | 1.341 | -0.341 | 5.39 | 1.09 |
| H26 | 1 | 0.071 0.977 0.314 | 1 | 1.349 | -0.349 | 5.34 | 1.08 |
| H27 | 1 | 0.856 0.521 0.106 | 1 | 1.370 | -0.370 | 5.17 | 1.07 |
| H28 | 1 | 0.212 0.249 0.388 | 1 | 1.327 | -0.327 | 4.97 | 1.06 |
| H29 | 1 | 0.651 0.239 0.388 | 1 | 1.313 | -0.313 | 4.69 | 1.04 |
| H30 | 1 | 0.478 0.507 0.211 | 1 | 1.329 | -0.329 | 4.88 | 1.05 |
| H31 | 1 | 0.538 0.974 0.315 | 1 | 1.314 | -0.314 | 4.77 | 1.04 |
| H32 | 1 | 0.271 0.510 0.037 | 1 | 1.341 | -0.341 | 5.42 | 1.09 |
| H33 | 1 | 0.864 0.705 0.358 | 1 | 1.376 | -0.376 | 5.10 | 1.07 |
| H34 | 1 | 0.470 0.709 0.365 | 1 | 1.361 | -0.361 | 4.97 | 1.06 |
| H35 | 1 | 0.861 0.119 0.263 | 1 | 1.201 | -0.201 | 4.92 | 1.06 |
| H36 | 1 | 0.355 0.905 0.073 | 1 | 1.349 | -0.349 | 6.06 | 1.13 |

For an error bar the charges were found again in r²SCAN with lighter settings: 500 eV, a 3×2×2 mesh, a grid of 54×100×120 points and no rVV10.

```
* Integrated atomic properties
# Integrable properties 1 to 4
# Id   cp   ncp   Name  Z   mult     Volume            Pop             Lap          electrons
  1    1    1      H    1   --   2.85265307E+01  1.17513393E+00  4.33774885E-01  1.17395707E+00
  2    2    2      H    1   --   3.50779636E+01  1.33210508E+00 -4.79564452E-02  1.32765121E+00
  3    3    3      H    1   --   3.78886816E+01  1.34581356E+00 -8.65634070E-02  1.34105439E+00
  4    4    4      H    1   --   3.94644246E+01  1.39253441E+00  1.86582398E+00  1.38592465E+00
  5    5    5      H    1   --   3.84711354E+01  1.37289009E+00 -4.88741835E-01  1.36796033E+00
  6    6    6      H    1   --   3.79371278E+01  1.36270844E+00 -2.39477901E-01  1.35785925E+00
  7    7    7      H    1   --   3.42417327E+01  1.35514306E+00 -2.99375820E-01  1.34856657E+00
  8    8    8      H    1   --   3.35100334E+01  1.26596086E+00 -3.16803443E-01  1.26194454E+00
  9    9    9      H    1   --   3.50527093E+01  1.37637424E+00 -5.47230193E-02  1.36960824E+00
  10   10   10     H    1   --   3.59748835E+01  1.32640711E+00  5.61134844E-01  1.32164842E+00
  11   11   11     H    1   --   3.27399218E+01  1.36908226E+00 -1.63088423E+00  1.36474666E+00
  12   12   12     H    1   --   3.59382845E+01  1.35247854E+00 -4.49995941E+00  1.34546439E+00
  13   13   13     H    1   --   2.59786376E+01  1.24076309E+00  2.14905810E-01  1.23693290E+00
  14   14   14     H    1   --   3.67102961E+01  1.40674912E+00  1.75301356E-01  1.39907621E+00
  15   15   15     H    1   --   3.48796501E+01  1.34721254E+00 -6.13302623E+00  1.34016452E+00
  16   16   16     H    1   --   3.71539949E+01  1.38195015E+00  6.91601742E-01  1.37474432E+00
  17   17   17     H    1   --   4.69180652E+01  1.35785105E+00  2.09978243E+00  1.35343660E+00
  18   18   18     H    1   --   3.52794388E+01  1.33955322E+00 -1.05829725E-01  1.33500088E+00
  19   19   19     H    1   --   4.37239290E+01  1.35222764E+00 -1.23885545E+00  1.34675564E+00
  20   20   20     H    1   --   3.54036782E+01  1.26553664E+00 -3.73195860E+00  1.26273273E+00
  21   21   21     H    1   --   3.25477489E+01  1.24898554E+00 -1.29919393E-01  1.24593691E+00
  22   22   22     H    1   --   3.56431237E+01  1.35331468E+00  2.52541309E+00  1.34714326E+00
  23   23   23     H    1   --   3.23505773E+01  1.24993950E+00  4.36412722E-02  1.24703093E+00
  24   24   24     H    1   --   3.60711343E+01  1.38881812E+00 -4.88464517E-01  1.38213092E+00
  25   25   25     H    1   --   3.63174936E+01  1.34435546E+00 -8.05081668E-02  1.33794158E+00
  26   26   26     H    1   --   3.57405202E+01  1.34056402E+00 -2.70526018E-01  1.33590805E+00
  27   27   27     H    1   --   3.44400983E+01  1.36323855E+00 -2.07506601E-01  1.35609867E+00
  28   28   28     H    1   --   3.30067680E+01  1.31399541E+00  2.50936721E-01  1.30928858E+00
  29   29   29     H    1   --   3.14737431E+01  1.30486451E+00 -4.20043442E-01  1.30021011E+00
  30   30   30     H    1   --   3.30477307E+01  1.33793701E+00 -4.69997125E-01  1.33118184E+00
  31   31   31     H    1   --   3.18142204E+01  1.30347521E+00 -2.91535842E-01  1.29892738E+00
  32   32   32     H    1   --   3.62923762E+01  1.33773012E+00  1.35226425E+00  1.33228643E+00
  33   33   33     H    1   --   3.39211109E+01  1.36662574E+00 -7.69103199E-02  1.35986845E+00
  34   34   34     H    1   --   3.32146427E+01  1.35612536E+00  2.17677137E+00  1.35000519E+00
  35   35   35     H    1   --   3.36932677E+01  1.20911855E+00  1.48643489E+01  1.20515718E+00
  36   36   36     H    1   --   4.07686905E+01  1.35130219E+00 -2.70030792E+00  1.34509503E+00
  37   37   37     Ho   67  --   9.90256474E+01  6.14254566E+01 -8.34609124E-01  7.10890004E+00
  38   38   38     Ho   67  --   9.89891269E+01  6.62888095E+01  1.02768648E+01  7.10534751E+00
  39   39   39     Ho   67  --   1.00088050E+02  6.25720242E+01  2.20176987E+00  7.09151943E+00
  40   40   40     Ho   67  --   9.94188494E+01  5.96260931E+01  3.54539558E-01  7.10400879E+00
  41   41   41     Re   75  --   1.01950414E+02  6.73809020E+01  5.72337519E-01  1.24056781E+01
  42   42   42     Re   75  --   9.84879356E+01  6.78081725E+01 -2.55562588E+00  1.22796464E+01
  43   43   43     Re   75  --   9.54499377E+01  7.02098418E+01  2.92584554E+00  1.22132053E+01
  44   44   44     Re   75  --   1.00959457E+02  7.15257372E+01 -2.32667214E+00  1.23294592E+01
  45   45   45     Re   75  --   1.01418038E+02  7.43731033E+01  1.42307787E+00  1.23895148E+01
  46   46   46     Re   75  --   1.01801728E+02  7.99544264E+01 -1.52833539E+01  1.22732814E+01
------------------------------------------------------------------------------------------------
  Sum                            2.26880355E+03  7.29053432E+02  5.03597164E-12  1.50000001E+02
```

critic2 took 1.2 s, reading the grids included, with 16 threads (AMD EPYC).

Then they were found with those settings in the hybrid HSE06.

```
       N       E                     dE             d eps       ncg     rms          rms(c)
DAV:   1    -0.256022238522E+03   -0.25602E+03   -0.43799E+00  2700   0.138E+01    0.347E+00
DAV:   2    -0.256054399870E+03   -0.32161E-01   -0.31386E-01  2880   0.533E+00    0.358E+00
DAV:   3    -0.256046940340E+03    0.74595E-02   -0.39718E-02  2880   0.217E+00    0.333E+00
DAV:   4    -0.256043061119E+03    0.38792E-02   -0.10362E-02  2325   0.916E-01    0.288E+00
DAV:   5    -0.256040571906E+03    0.24892E-02   -0.23572E-03  1530   0.527E-01    0.244E+00
DAV:   6    -0.256039059365E+03    0.15125E-02   -0.10241E-03  1200   0.412E-01    0.176E+00
DAV:   7    -0.256038344090E+03    0.71527E-03   -0.17033E-03  1380   0.451E-01    0.146E+00
DAV:   8    -0.256038001559E+03    0.34253E-03   -0.68748E-04  1110   0.382E-01    0.108E+00
DAV:   9    -0.256037830049E+03    0.17151E-03   -0.52378E-04  1080   0.398E-01    0.884E-01
DAV:  10    -0.256037763447E+03    0.66602E-04   -0.54116E-04  1080   0.403E-01    0.645E-01
DAV:  11    -0.256037752255E+03    0.11192E-04   -0.51089E-04  1080   0.410E-01    0.546E-01
DAV:  12    -0.256037769580E+03   -0.17326E-04   -0.47793E-04  1080   0.388E-01    0.386E-01
DAV:  13    -0.256037797556E+03   -0.27976E-04   -0.41798E-04  1080   0.378E-01    0.340E-01
DAV:  14    -0.256037828588E+03   -0.31032E-04   -0.36587E-04  1080   0.343E-01
   1 F= -.25603783E+03 E0= -.25603783E+03  d E =-.341918E-24
```

```
* Integrated atomic properties
# Integrable properties 1 to 4
# Id   cp   ncp   Name  Z   mult     Volume            Pop             Lap          electrons
  1    1    1      H    1   --   2.79081770E+01  1.15232320E+00  6.69301481E-01  1.15140623E+00
  2    2    2      H    1   --   3.47044032E+01  1.31851650E+00 -1.13999986E-01  1.31430552E+00
  3    3    3      H    1   --   3.74815935E+01  1.33345871E+00 -7.52848384E-02  1.32888937E+00
  4    4    4      H    1   --   3.93159117E+01  1.38868531E+00  2.01383191E+00  1.38215473E+00
  5    5    5      H    1   --   3.81804514E+01  1.36298596E+00 -5.50395824E-01  1.35817704E+00
  6    6    6      H    1   --   3.78621159E+01  1.35970996E+00 -2.24694525E-01  1.35493416E+00
  7    7    7      H    1   --   3.40828868E+01  1.34926260E+00 -3.89343209E-01  1.34280719E+00
  8    8    8      H    1   --   3.30673355E+01  1.24997152E+00 -2.95238581E-01  1.24617066E+00
  9    9    9      H    1   --   3.48469931E+01  1.37000418E+00 -1.10302579E-01  1.36335971E+00
  10   10   10     H    1   --   3.54041259E+01  1.30868763E+00  5.50833908E-01  1.30408745E+00
  11   11   11     H    1   --   3.25533304E+01  1.36362446E+00 -1.64312569E+00  1.35929964E+00
  12   12   12     H    1   --   3.57645825E+01  1.34661417E+00 -4.24272518E+00  1.33974652E+00
  13   13   13     H    1   --   2.55377235E+01  1.22133195E+00  1.69245732E-01  1.21770358E+00
  14   14   14     H    1   --   3.65043911E+01  1.40085229E+00  1.91409444E-01  1.39327830E+00
  15   15   15     H    1   --   3.46491396E+01  1.34046394E+00 -5.80315697E+00  1.33350222E+00
  16   16   16     H    1   --   3.69797337E+01  1.37748288E+00  6.95448309E-01  1.37037314E+00
  17   17   17     H    1   --   4.65000938E+01  1.34843196E+00  3.32846658E+00  1.34423781E+00
  18   18   18     H    1   --   3.49078068E+01  1.32637348E+00 -2.47403938E-02  1.32201794E+00
  19   19   19     H    1   --   4.34568772E+01  1.34651449E+00 -1.15417976E+00  1.34128264E+00
  20   20   20     H    1   --   3.53595120E+01  1.26152875E+00 -3.65129260E+00  1.25896475E+00
  21   21   21     H    1   --   3.19559279E+01  1.22744033E+00 -1.30652203E-01  1.22459395E+00
  22   22   22     H    1   --   3.53928992E+01  1.34531640E+00  2.58980272E+00  1.33927029E+00
  23   23   23     H    1   --   3.18979383E+01  1.23343722E+00  3.29377038E-02  1.23072371E+00
  24   24   24     H    1   --   3.58621551E+01  1.38243655E+00 -4.99808767E-01  1.37580139E+00
  25   25   25     H    1   --   3.61252559E+01  1.33841620E+00 -1.28850835E-01  1.33206901E+00
  26   26   26     H    1   --   3.54477881E+01  1.33107971E+00 -2.94891241E-01  1.32661253E+00
  27   27   27     H    1   --   3.43042488E+01  1.35894923E+00 -2.31711906E-01  1.35189771E+00
  28   28   28     H    1   --   3.26906698E+01  1.30330065E+00  2.32956416E-01  1.29880454E+00
  29   29   29     H    1   --   3.11396108E+01  1.29179212E+00 -5.43577782E-01  1.28741834E+00
  30   30   30     H    1   --   3.29042028E+01  1.33326972E+00 -4.32591849E-01  1.32657950E+00
  31   31   31     H    1   --   3.14785663E+01  1.29040820E+00 -2.75187839E-01  1.28611337E+00
  32   32   32     H    1   --   3.60572324E+01  1.33163720E+00  1.49241724E+00  1.32634081E+00
  33   33   33     H    1   --   3.36946151E+01  1.35962103E+00 -6.70802773E-02  1.35299445E+00
  34   34   34     H    1   --   3.30554507E+01  1.35061275E+00  2.15476385E+00  1.34462008E+00
  35   35   35     H    1   --   3.35141344E+01  1.20118065E+00  1.50045843E+01  1.19745818E+00
  36   36   36     H    1   --   4.06516715E+01  1.34821130E+00 -2.81777541E+00  1.34216012E+00
  37   37   37     Ho   67  --   9.90924857E+01  6.14211517E+01 -1.04353854E+00  7.10410283E+00
  38   38   38     Ho   67  --   9.91368370E+01  6.62880169E+01  9.88620440E+00  7.10408068E+00
  39   39   39     Ho   67  --   1.00071227E+02  6.25653235E+01  2.05051032E+00  7.08444441E+00
  40   40   40     Ho   67  --   9.93909735E+01  5.96197832E+01  3.83136403E-01  7.09726128E+00
  41   41   41     Re   75  --   1.03486900E+02  6.74337766E+01  6.72720226E-01  1.24589804E+01
  42   42   42     Re   75  --   1.00216891E+02  6.78731150E+01 -2.54397930E+00  1.23440460E+01
  43   43   43     Re   75  --   9.74968988E+01  7.02852310E+01  2.63551992E+00  1.22878768E+01
  44   44   44     Re   75  --   1.02605105E+02  7.15829974E+01 -2.36898664E+00  1.23861028E+01
  45   45   45     Re   75  --   1.02946321E+02  7.44264785E+01  1.48418210E+00  1.24425394E+01
  46   46   46     Re   75  --   1.03120359E+02  8.00033271E+01 -1.65811602E+01  1.23204098E+01
------------------------------------------------------------------------------------------------
  Sum                            2.26880355E+03  7.29053134E+02  2.05346851E-12  1.50000001E+02
```

The error bar is the root of the sum of the squares of the two changes in each element's mean. It covers the settings and the choice between these two functionals, and not the choice of how to divide space.

| Element | First run (e) | Lighter settings (e) | HSE06 (e) | ± |
| --- | --- | --- | --- | --- |
| Ho | +1.898 | +1.898 | +1.903 | 0.005 |
| Re | +0.732 | +0.685 | +0.627 | 0.075 |
| H | -0.333 | -0.325 | -0.316 | 0.012 |

Hirshfeld's rule divides space otherwise. It shares the density at each point among the atoms in proportion to their free, neutral densities, and usually gives smaller charges. Here it was applied to the smooth valence density of the first run.

```
* Integrated atomic properties
# Integrable properties 1 to 4
# Id   cp   ncp   Name  Z   mult     Volume            Pop             Lap          electrons
  1    1    1      H    1   --   2.34323711E+01  1.03277990E+00  4.89949667E-01  1.02066629E+00
  2    2    2      H    1   --   2.50665046E+01  1.07241124E+00  3.78365985E-01  1.05579745E+00
  3    3    3      H    1   --   2.63735752E+01  1.07336948E+00  3.46968880E-01  1.05670250E+00
  4    4    4      H    1   --   2.65809732E+01  1.09666624E+00  2.67208669E-01  1.07741286E+00
  5    5    5      H    1   --   2.60522422E+01  1.07688797E+00  3.33829611E-01  1.06002352E+00
  6    6    6      H    1   --   2.61441321E+01  1.08357587E+00  2.60670672E-01  1.06715403E+00
  7    7    7      H    1   --   2.44805177E+01  1.08802944E+00  3.68285250E-01  1.06699178E+00
  8    8    8      H    1   --   2.51512712E+01  1.05891539E+00  4.31123772E-01  1.04251582E+00
  9    9    9      H    1   --   2.47119292E+01  1.09752197E+00  3.19457985E-01  1.07669996E+00
  10   10   10     H    1   --   2.55011189E+01  1.07234607E+00  3.77344550E-01  1.05505776E+00
  11   11   11     H    1   --   2.25623382E+01  1.08026710E+00  4.28889982E-01  1.06194823E+00
  12   12   12     H    1   --   2.52841550E+01  1.09323388E+00  3.62558494E-01  1.07163106E+00
  13   13   13     H    1   --   2.07398227E+01  1.06409555E+00  5.41221509E-01  1.04527421E+00
  14   14   14     H    1   --   2.50792998E+01  1.10263327E+00  3.20264659E-01  1.08089907E+00
  15   15   15     H    1   --   2.50924517E+01  1.09104303E+00  3.45475045E-01  1.06958771E+00
  16   16   16     H    1   --   2.56833626E+01  1.09778152E+00  3.28606127E-01  1.07688924E+00
  17   17   17     H    1   --   3.10307872E+01  1.08442067E+00  2.44342428E-01  1.06975033E+00
  18   18   18     H    1   --   2.52679141E+01  1.07356375E+00  3.56806586E-01  1.05713034E+00
  19   19   19     H    1   --   3.01191462E+01  1.08250298E+00  2.64856022E-01  1.06631826E+00
  20   20   20     H    1   --   2.67593395E+01  1.05952626E+00  2.99553731E-01  1.04711657E+00
  21   21   21     H    1   --   2.47180378E+01  1.05534600E+00  4.06818388E-01  1.04095420E+00
  22   22   22     H    1   --   2.52423856E+01  1.08667419E+00  3.41220388E-01  1.06662156E+00
  23   23   23     H    1   --   2.42544946E+01  1.04958621E+00  4.30642489E-01  1.03535891E+00
  24   24   24     H    1   --   2.47374722E+01  1.09051174E+00  3.24083546E-01  1.07017810E+00
  25   25   25     H    1   --   2.56121992E+01  1.08444843E+00  3.47336797E-01  1.06421926E+00
  26   26   26     H    1   --   2.48943227E+01  1.06904670E+00  4.01070341E-01  1.05190497E+00
  27   27   27     H    1   --   2.48274713E+01  1.09953933E+00  3.39357942E-01  1.07822051E+00
  28   28   28     H    1   --   2.41160560E+01  1.06972865E+00  4.30388274E-01  1.05194300E+00
  29   29   29     H    1   --   2.34076382E+01  1.06742943E+00  4.50479138E-01  1.04971626E+00
  30   30   30     H    1   --   2.39488001E+01  1.08937057E+00  3.89642780E-01  1.06761651E+00
  31   31   31     H    1   --   2.36718418E+01  1.06823095E+00  4.33373961E-01  1.05068132E+00
  32   32   32     H    1   --   2.57341216E+01  1.08059957E+00  3.25815362E-01  1.06212989E+00
  33   33   33     H    1   --   2.40496989E+01  1.09539341E+00  3.27199834E-01  1.07443586E+00
  34   34   34     H    1   --   2.37796691E+01  1.08997865E+00  3.40805495E-01  1.07000078E+00
  35   35   35     H    1   --   2.61890012E+01  1.05297000E+00  4.12866842E-01  1.03659272E+00
  36   36   36     H    1   --   2.86201740E+01  1.08663522E+00  2.90705217E-01  1.06856500E+00
  37   37   37     Ho   67  --   1.48742587E+02  6.43024965E+01  6.00689636E-01  8.43137411E+00
  38   38   38     Ho   67  --   1.50799242E+02  6.38637738E+01  5.74551340E-01  8.42885320E+00
  39   39   39     Ho   67  --   1.48796642E+02  6.55779755E+01  6.36009275E-01  8.40311233E+00
  40   40   40     Ho   67  --   1.47192201E+02  6.26055854E+01  6.34667918E-01  8.42246893E+00
  41   41   41     Re   75  --   1.27556034E+02  7.64026109E+01 -2.59383559E+00  1.50685707E+01
  42   42   42     Re   75  --   1.26356128E+02  7.79302531E+01 -2.70649738E+00  1.50274852E+01
  43   43   43     Re   75  --   1.26327180E+02  7.50279731E+01 -2.72106320E+00  1.49900582E+01
  44   44   44     Re   75  --   1.29181557E+02  7.14186979E+01 -2.64286082E+00  1.50504717E+01
  45   45   45     Re   75  --   1.27135416E+02  7.00973531E+01 -2.56740317E+00  1.50557693E+01
  46   46   46     Re   75  --   1.27799927E+02  7.28111809E+01 -2.27184442E+00  1.49571303E+01
------------------------------------------------------------------------------------------------
  Sum                            2.26880355E+03  7.38854961E+02 -1.80818027E-10  1.62000000E+02
```

critic2 took 11.8 s, reading the grids included, with 16 threads (Intel(R) Xeon(R) Processor).

| Element | Valence | Mean N | Hirshfeld charge (e) | Bader charge (e) |
| --- | --- | --- | --- | --- |
| Ho | 9 | 8.421 | +0.579 | +1.898 |
| Re | 15 | 15.025 | -0.025 | +0.732 |
| H | 1 | 1.060 | -0.060 | -0.333 |

The nominal charges are oxidation states that were assumed with the composition, and not calculated, so they need not be this structure's. Against them the mean Bader charges are Ho +1.90 for +3 (63%), Re +0.73 for +4 (18%) and H -0.33 for -1 (33%).

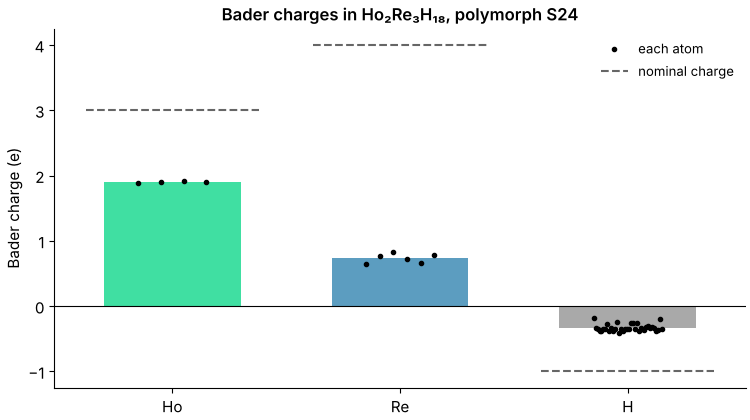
The Bader charge of each atom (dots) and each element's mean (bars), with the assumed nominal charges (dashed).

Neighbours are pairs with no third atom in the sphere that they span, and within 1.2 times either atom's nearest distance, with each distance scaled by the two covalent radii. A contact with under a fifth of the density of the densest one between the same elements is left out, as is one whose line dips twice. Along each pair's straight line the density of all electrons was interpolated, and its least value found. That lies close to the bond critical point of an unbent bond. It is low where closed shells touch, and higher where electrons are shared. Its place divides the distance into two radii.

| Pair | Distance (Å) | In the cell | Least density (e/Å³) | First radius (Å) | Second radius (Å) |
| --- | --- | --- | --- | --- | --- |
| Re4–H30 | 1.648 | 1 | 0.941 | 1.10 | 0.54 |
| Re6–H35 | 1.649 | 1 | 0.975 | 1.12 | 0.53 |
| Re5–H7 | 1.661 | 1 | 0.910 | 1.11 | 0.55 |
| Re2–H25 | 1.666 | 1 | 0.907 | 1.10 | 0.57 |
| Re4–H32 | 1.668 | 1 | 0.900 | 1.10 | 0.57 |
| Re5–H34 | 1.668 | 1 | 0.886 | 1.10 | 0.57 |
| Re5–H22 | 1.669 | 1 | 0.893 | 1.10 | 0.57 |
| Re1–H12 | 1.675 | 1 | 0.891 | 1.11 | 0.57 |
| Re2–H15 | 1.675 | 1 | 0.880 | 1.11 | 0.57 |
| Re4–H27 | 1.675 | 1 | 0.858 | 1.09 | 0.59 |
| Re1–H24 | 1.679 | 1 | 0.874 | 1.11 | 0.57 |
| Re5–H33 | 1.679 | 1 | 0.855 | 1.09 | 0.59 |
| Re2–H16 | 1.682 | 1 | 0.826 | 1.09 | 0.59 |
| Re1–H9 | 1.684 | 1 | 0.838 | 1.09 | 0.59 |
| Re3–H20 | 1.687 | 1 | 0.883 | 1.13 | 0.56 |
| Re1–H14 | 1.688 | 1 | 0.822 | 1.10 | 0.59 |
| Re2–H36 | 1.704 | 1 | 0.831 | 1.12 | 0.58 |
| Re4–H6 | 1.707 | 1 | 0.817 | 1.13 | 0.58 |
| Re4–H19 | 1.711 | 1 | 0.823 | 1.13 | 0.58 |
| Re2–H4 | 1.720 | 1 | 0.791 | 1.12 | 0.60 |
| Re3–H17 | 1.720 | 1 | 0.804 | 1.14 | 0.58 |
| Re3–H1 | 1.722 | 1 | 0.825 | 1.15 | 0.57 |
| Re3–H8 | 1.735 | 1 | 0.787 | 1.16 | 0.57 |
| Re3–H13 | 1.759 | 1 | 0.745 | 1.18 | 0.58 |
| Re3–H11 | 1.767 | 1 | 0.673 | 1.15 | 0.62 |
| Re6–H31 | 1.785 | 1 | 0.652 | 1.16 | 0.62 |
| Re3–H23 | 1.788 | 1 | 0.695 | 1.18 | 0.61 |
| Re6–H29 | 1.799 | 1 | 0.637 | 1.17 | 0.63 |
| Re3–H10 | 1.810 | 1 | 0.648 | 1.18 | 0.63 |
| Re6–H26 | 1.810 | 1 | 0.612 | 1.16 | 0.65 |
| Re6–H28 | 1.815 | 1 | 0.604 | 1.16 | 0.65 |
| Re1–H3 | 1.824 | 1 | 0.619 | 1.19 | 0.64 |
| Re2–H13 | 1.824 | 1 | 0.637 | 1.20 | 0.62 |
| Re4–H21 | 1.826 | 1 | 0.616 | 1.19 | 0.64 |
| Re4–H11 | 1.833 | 1 | 0.575 | 1.19 | 0.64 |
| Re5–H5 | 1.837 | 1 | 0.600 | 1.18 | 0.66 |
| Re1–H28 | 1.843 | 1 | 0.589 | 1.20 | 0.65 |
| Re1–H2 | 1.845 | 1 | 0.594 | 1.20 | 0.65 |
| Re5–H18 | 1.850 | 1 | 0.583 | 1.18 | 0.67 |
| Re1–H29 | 1.862 | 1 | 0.566 | 1.21 | 0.65 |
| Re5–H26 | 1.864 | 1 | 0.562 | 1.19 | 0.67 |
| Re3–H21 | 1.870 | 1 | 0.590 | 1.23 | 0.64 |
| Re5–H31 | 1.879 | 1 | 0.547 | 1.20 | 0.68 |
| Re6–H2 | 1.879 | 1 | 0.551 | 1.20 | 0.68 |
| Re2–H23 | 1.887 | 1 | 0.539 | 1.23 | 0.66 |
| Re6–H18 | 1.888 | 1 | 0.542 | 1.21 | 0.68 |
| Re6–H5 | 1.920 | 1 | 0.502 | 1.23 | 0.69 |
| Re2–H1 | 1.922 | 1 | 0.532 | 1.25 | 0.67 |
| Re4–H10 | 1.930 | 1 | 0.513 | 1.24 | 0.69 |
| Re6–H3 | 1.938 | 1 | 0.486 | 1.24 | 0.70 |
| Re2–H8 | 2.022 | 1 | 0.426 | 1.29 | 0.73 |
| Ho3–H36 | 2.222 | 1 | 0.266 | 1.33 | 0.89 |
| Ho1–H4 | 2.273 | 1 | 0.221 | 1.36 | 0.91 |
| Ho4–H19 | 2.279 | 1 | 0.242 | 1.34 | 0.93 |
| Ho2–H16 | 2.288 | 1 | 0.230 | 1.35 | 0.94 |
| Ho2–H10 | 2.289 | 1 | 0.213 | 1.37 | 0.92 |
| Ho3–H25 | 2.289 | 1 | 0.209 | 1.37 | 0.92 |
| Ho1–H5 | 2.302 | 1 | 0.220 | 1.36 | 0.94 |
| Ho2–H3 | 2.306 | 1 | 0.221 | 1.36 | 0.95 |
| Ho4–H27 | 2.307 | 1 | 0.220 | 1.36 | 0.95 |
| Ho4–H29 | 2.309 | 1 | 0.214 | 1.36 | 0.95 |
| Ho4–H28 | 2.319 | 1 | 0.208 | 1.37 | 0.95 |
| Ho4–H30 | 2.319 | 1 | 0.202 | 1.39 | 0.93 |
| Ho3–H31 | 2.325 | 1 | 0.202 | 1.37 | 0.95 |
| Ho1–H15 | 2.330 | 1 | 0.193 | 1.40 | 0.93 |
| Ho1–H18 | 2.331 | 1 | 0.206 | 1.38 | 0.96 |
| Ho2–H2 | 2.334 | 1 | 0.200 | 1.38 | 0.96 |
| Ho2–H14 | 2.337 | 1 | 0.210 | 1.38 | 0.96 |
| Ho3–H26 | 2.343 | 1 | 0.200 | 1.38 | 0.96 |
| Ho2–H12 | 2.355 | 1 | 0.199 | 1.39 | 0.97 |
| Ho1–H8 | 2.360 | 1 | 0.184 | 1.39 | 0.97 |
| Ho2–H11 | 2.364 | 1 | 0.178 | 1.39 | 0.97 |
| Ho2–H12 | 2.368 | 1 | 0.196 | 1.40 | 0.97 |
| Ho2–H15 | 2.397 | 1 | 0.185 | 1.39 | 1.01 |
| Ho1–H13 | 2.427 | 1 | 0.158 | 1.43 | 1.00 |
| Ho3–H27 | 2.433 | 1 | 0.194 | 1.41 | 1.02 |
| Ho3–H22 | 2.437 | 1 | 0.166 | 1.41 | 1.02 |
| Ho1–H14 | 2.444 | 1 | 0.185 | 1.42 | 1.03 |
| Ho2–H9 | 2.450 | 1 | 0.167 | 1.42 | 1.03 |
| Ho4–H24 | 2.453 | 1 | 0.169 | 1.42 | 1.03 |
| Ho1–H34 | 2.457 | 1 | 0.165 | 1.43 | 1.03 |
| Ho4–H33 | 2.457 | 1 | 0.182 | 1.43 | 1.03 |
| Ho4–H35 | 2.476 | 1 | 0.168 | 1.46 | 1.02 |
| Ho1–H9 | 2.482 | 1 | 0.177 | 1.41 | 1.07 |
| Ho1–H7 | 2.482 | 1 | 0.158 | 1.44 | 1.04 |
| Ho3–H32 | 2.485 | 1 | 0.179 | 1.42 | 1.07 |
| Ho1–H7 | 2.486 | 1 | 0.159 | 1.44 | 1.04 |
| Ho1–H33 | 2.519 | 1 | 0.150 | 1.46 | 1.06 |
| Ho3–H22 | 2.520 | 1 | 0.146 | 1.46 | 1.06 |
| Ho2–H32 | 2.521 | 1 | 0.138 | 1.46 | 1.06 |
| Ho4–H21 | 2.521 | 1 | 0.131 | 1.46 | 1.06 |
| Ho3–H16 | 2.530 | 1 | 0.152 | 1.44 | 1.09 |
| Ho4–H24 | 2.532 | 1 | 0.142 | 1.47 | 1.06 |
| Ho3–H30 | 2.538 | 1 | 0.164 | 1.45 | 1.09 |
| Ho3–H33 | 2.542 | 1 | 0.139 | 1.47 | 1.07 |
| Ho1–H17 | 2.554 | 1 | 0.149 | 1.48 | 1.07 |
| Ho2–H6 | 2.559 | 1 | 0.122 | 1.48 | 1.07 |
| Ho3–H23 | 2.568 | 1 | 0.119 | 1.49 | 1.08 |
| Ho4–H34 | 2.584 | 1 | 0.158 | 1.47 | 1.11 |
| Ho2–H6 | 2.585 | 1 | 0.137 | 1.47 | 1.11 |
| Ho4–H7 | 2.585 | 1 | 0.156 | 1.47 | 1.11 |
| Ho1–H4 | 2.597 | 1 | 0.127 | 1.48 | 1.12 |
| Ho3–H34 | 2.603 | 1 | 0.126 | 1.48 | 1.12 |
| Ho2–H17 | 2.604 | 1 | 0.144 | 1.48 | 1.12 |
| Ho4–H9 | 2.604 | 1 | 0.130 | 1.48 | 1.12 |
| Ho1–H24 | 2.605 | 1 | 0.146 | 1.48 | 1.12 |
| Ho2–H25 | 2.632 | 1 | 0.131 | 1.50 | 1.13 |
| Ho3–H20 | 2.666 | 1 | 0.107 | 1.52 | 1.15 |
| Ho4–H22 | 2.716 | 1 | 0.138 | 1.52 | 1.20 |

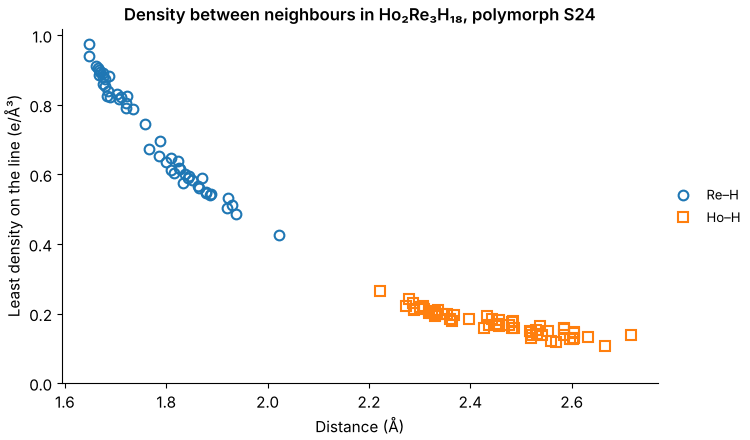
The least electron density on the straight line between each pair of neighbours, against their distance.

This is the density in e/Å³ along the densest contact of each pair of elements, against the share of the way from the first atom to the second.

| Share | Re–H, 1.65 Å | Ho–H, 2.22 Å |
| --- | --- | --- |
| 0.15 | 185 | 60.2 |
| 0.20 | 59.5 | 17.4 |
| 0.25 | 22.5 | 7.34 |
| 0.30 | 11.6 | 3.94 |
| 0.35 | 6.87 | 2.18 |
| 0.40 | 4.23 | 1.19 |
| 0.45 | 2.68 | 0.665 |
| 0.50 | 1.8 | 0.407 |
| 0.55 | 1.32 | 0.295 |
| 0.60 | 1.08 | 0.266 |
| 0.65 | 0.988 | 0.288 |
| 0.70 | 0.984 | 0.348 |
| 0.75 | 1.06 | 0.452 |
| 0.80 | 1.19 | 0.624 |
| 0.85 | 1.4 | 0.886 |

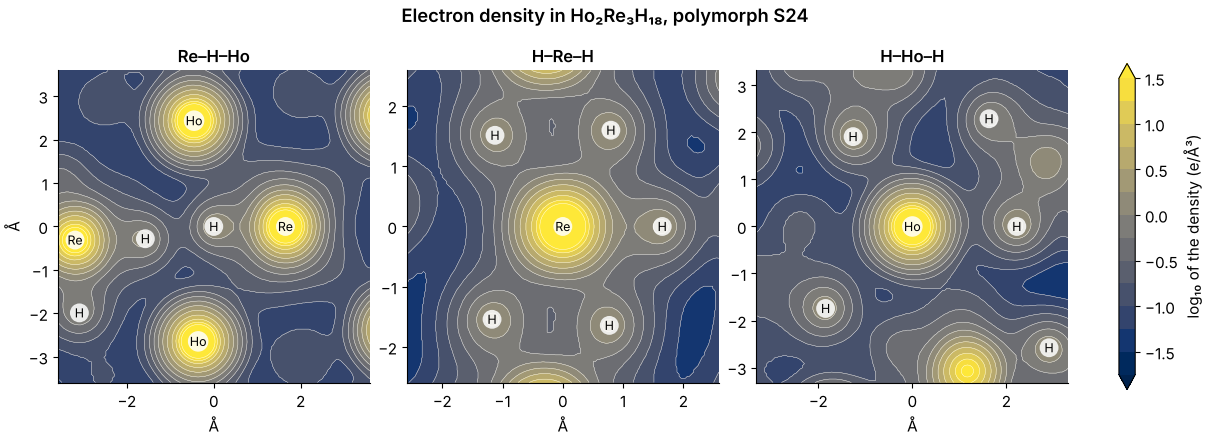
The density of all electrons in planes through Re–H–Ho, H–Re–H and H–Ho–H, with contours a quarter of a decade apart. Atoms within 0.35 Å of a plane are labelled.

The electron localisation function, ELF, is near 1 where electrons pair, 0.5 in a uniform gas, and near 0 between closed shells. It was found from the smooth valence orbitals on a grid of 28×50×60 points, so it is only qualitative near a nucleus, and means nothing inside the cores. These are its values along the same lines.

| Share | Re–H | Ho–H |
| --- | --- | --- |
| 0.25 | 0.83 | 0.19 |
| 0.30 | 0.81 | 0.29 |
| 0.35 | 0.75 | 0.34 |
| 0.40 | 0.66 | 0.32 |
| 0.45 | 0.53 | 0.26 |
| 0.50 | 0.43 | 0.19 |
| 0.55 | 0.40 | 0.17 |
| 0.60 | 0.45 | 0.26 |
| 0.65 | 0.58 | 0.52 |
| 0.70 | 0.74 | 0.81 |
| 0.75 | 0.88 | 0.95 |

| Pair | Mean ELF where the density is least |
| --- | --- |
| Re–H | 0.49 |
| Ho–H | 0.14 |

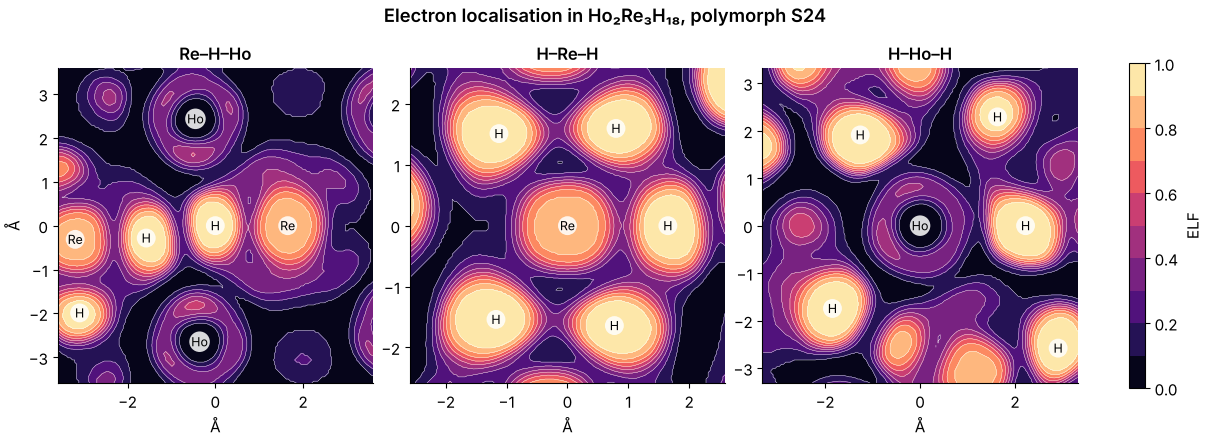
The electron localisation function of the valence electrons in planes through Re–H–Ho, H–Re–H and H–Ho–H. Atoms within 0.35 Å of a plane are labelled, and values inside their cores mean nothing. Any specks or ragged edges where the density is low are numerical noise.

VASP averages an electron's electrostatic energy in the smooth density over a small sphere round each nucleus. Between atoms of one element, a lower energy tends to bind the core electrons more tightly. It isn't a core level, which also feels exchange and correlation, and the true shape of the atom's own shells inside its sphere. So calculated core levels can split by more or less. These are VASP's values in eV, with the atoms in order of atomic number.

```
 average (electrostatic) potential at core
       1 -32.3875       2 -32.2183       3 -32.1476       4 -31.8820       5 -32.1963
       6 -31.7723       7 -32.4213       8 -32.4066       9 -32.0017      10 -32.2486
      11 -32.7185      12 -32.3453      13 -33.0655      14 -31.9768      15 -32.2657
      16 -31.8961      17 -31.3058      18 -32.1973      19 -31.2560      20 -31.6094
      21 -32.1848      22 -32.2040      23 -32.3847      24 -32.2057      25 -32.2620
      26 -32.4347      27 -31.9202      28 -32.4842      29 -32.4696      30 -32.4025
      31 -32.5245      32 -31.9168      33 -32.1426      34 -32.1701      35 -32.4892
      36 -31.6456      37 -37.2679      38 -37.2246      39 -37.3532      40 -37.2058
      41 -99.3220      42 -99.4384      43 -99.4786      44 -99.2576      45 -99.4181
      46 -99.4930
```

| Site | Energy at the core (eV) | Below the element's mean (eV) | Madelung potential of the Bader charges (V) | Of the nominal charges (V) |
| --- | --- | --- | --- | --- |
| Ho1 | -37.268 | +0.01 | -15.65 | -26.83 |
| Ho2 | -37.225 | -0.04 | -16.28 | -28.46 |
| Ho3 | -37.353 | +0.09 | -15.87 | -30.62 |
| Ho4 | -37.206 | -0.06 | -15.63 | -28.19 |
| Re1 | -99.322 | -0.08 | -9.44 | -40.61 |
| Re2 | -99.438 | +0.04 | -10.68 | -47.99 |
| Re3 | -99.479 | +0.08 | -12.41 | -49.30 |
| Re4 | -99.258 | -0.14 | -10.80 | -47.53 |
| Re5 | -99.418 | +0.02 | -9.60 | -41.72 |
| Re6 | -99.493 | +0.09 | -11.69 | -41.62 |
| H1 | -32.388 | +0.22 | -0.56 | +9.28 |
| H2 | -32.218 | +0.05 | +2.31 | +17.22 |
| H3 | -32.148 | -0.02 | +2.57 | +17.56 |
| H4 | -31.882 | -0.29 | +4.65 | +11.95 |
| H5 | -32.196 | +0.03 | +2.94 | +17.55 |
| H6 | -31.772 | -0.40 | +3.29 | +8.81 |
| H7 | -32.421 | +0.25 | +4.88 | +15.59 |
| H8 | -32.407 | +0.24 | +1.96 | +11.18 |
| H9 | -32.002 | -0.17 | +5.60 | +16.78 |
| H10 | -32.249 | +0.08 | +2.51 | +12.21 |
| H11 | -32.718 | +0.55 | +3.18 | +13.30 |
| H12 | -32.345 | +0.17 | +4.18 | +13.65 |
| H13 | -33.066 | +0.89 | +3.25 | +13.45 |
| H14 | -31.977 | -0.19 | +6.04 | +17.17 |
| H15 | -32.266 | +0.09 | +4.97 | +12.11 |
| H16 | -31.896 | -0.28 | +5.50 | +11.58 |
| H17 | -31.306 | -0.87 | +2.58 | +10.67 |
| H18 | -32.197 | +0.03 | +2.41 | +16.99 |
| H19 | -31.256 | -0.92 | +2.12 | +6.98 |
| H20 | -31.609 | -0.56 | +0.39 | +2.64 |
| H21 | -32.185 | +0.01 | +1.06 | +8.75 |
| H22 | -32.204 | +0.03 | +4.58 | +12.24 |
| H23 | -32.385 | +0.21 | +1.20 | +7.52 |
| H24 | -32.206 | +0.03 | +5.16 | +14.96 |
| H25 | -32.262 | +0.09 | +4.35 | +9.41 |
| H26 | -32.435 | +0.26 | +2.53 | +14.54 |
| H27 | -31.920 | -0.25 | +4.80 | +11.20 |
| H28 | -32.484 | +0.31 | +2.52 | +15.96 |
| H29 | -32.470 | +0.30 | +2.13 | +15.17 |
| H30 | -32.403 | +0.23 | +4.57 | +11.87 |
| H31 | -32.525 | +0.35 | +2.11 | +13.98 |
| H32 | -31.917 | -0.25 | +4.14 | +10.65 |
| H33 | -32.143 | -0.03 | +5.46 | +15.64 |
| H34 | -32.170 | 0.00 | +4.90 | +14.79 |
| H35 | -32.489 | +0.32 | +0.24 | +6.06 |
| H36 | -31.646 | -0.53 | +2.96 | +6.55 |

The Madelung potentials are Ewald sums over point charges at the other nuclei. A higher one binds electrons more tightly, but it leaves out the atom's own charge and the shapes of its neighbours, so it need not follow small shifts. Their energy, E = ½ Σ qV, is -2.28 eV per atom with the Bader charges and -20.25 with the nominal ones.

## Thermal expansion and heat capacity of polymorph S24

The phonons here are calculated in the learned interatomic potential that was used for the structure search.

A harmonic crystal doesn't expand. A real one does because its frequencies change with strain, so that straining it can lower the phonons' free energy at the cost of some elastic energy. Two routes are taken. The first expands to first order about the static structure, which gives every direction. The second finds the least of the free energy over several volumes, which also gives the bulk modulus against temperature, but it keeps the static shape of the cell at each volume. Neither includes the change of frequency that the phonons' own amplitudes bring.

### Polymorph S24

The structure (P1, 46 atoms) was taken from DFT and relaxed again in the learned potential, since phonons need a structure at rest in the forces that are used. Its volume went from 7.309 to 7.244 Å³ per atom, a change of −0.9%, and the furthest that an atom moved within the cell was 0.097 Å. The conventional cell is then a = 4.541, b = 8.351 and c = 9.486 Å, with α = 104.9°, β = 91.0° and γ = 105.7°.

The force constants come from moving each of the 46 atoms of the primitive cell by ±0.02 Å along three axes, in a supercell of 690 atoms whose shortest repeat is 18.1 Å. On a mesh of 12×6×6 wave vectors, which avoids Γ, the frequencies reach 64.81 THz and average 27.74 THz. The lowest is 0.30 THz, so none is imaginary.

The mesh's modes are spread as follows, per atom of the crystal. Each mode is divided among the elements by their shares of its kinetic energy.

| Frequency (THz) | All | H | Ho | Re |
| --- | --- | --- | --- | --- |
| 0.00 to 2.16 | 0.1427 | 0.0033 | 0.0845 | 0.0549 |
| 2.16 to 4.32 | 0.3754 | 0.0074 | 0.1702 | 0.1978 |
| 4.32 to 6.48 | 0.1341 | 0.0036 | 0.0038 | 0.1266 |
| 8.64 to 10.80 | 0.0556 | 0.0526 | 0.0006 | 0.0023 |
| 10.80 to 12.96 | 0.0695 | 0.0685 | 0.0003 | 0.0008 |
| 12.96 to 15.12 | 0.1061 | 0.1049 | 0.0003 | 0.0009 |
| 15.12 to 17.28 | 0.1147 | 0.1139 | 0.0002 | 0.0006 |
| 17.28 to 19.44 | 0.1082 | 0.1074 | 0.0001 | 0.0006 |
| 19.44 to 21.60 | 0.0877 | 0.0872 | 0.0001 | 0.0004 |
| 21.60 to 23.76 | 0.1505 | 0.1496 | 0.0001 | 0.0007 |
| 23.76 to 25.92 | 0.1697 | 0.1686 | 0.0002 | 0.0009 |
| 25.92 to 28.09 | 0.1603 | 0.1599 | 0.0001 | 0.0004 |
| 28.09 to 30.25 | 0.1525 | 0.1520 | 0.0001 | 0.0003 |
| 30.25 to 32.41 | 0.1069 | 0.1067 | 0.0000 | 0.0001 |
| 32.41 to 34.57 | 0.0988 | 0.0985 | 0.0000 | 0.0003 |
| 34.57 to 36.73 | 0.0216 | 0.0216 | 0.0000 | 0.0001 |
| 36.73 to 38.89 | 0.0828 | 0.0825 | 0.0000 | 0.0003 |
| 38.89 to 41.05 | 0.0767 | 0.0764 | 0.0000 | 0.0002 |
| 41.05 to 43.21 | 0.0906 | 0.0902 | 0.0000 | 0.0003 |
| 43.21 to 45.37 | 0.0942 | 0.0939 | 0.0000 | 0.0003 |
| 45.37 to 47.53 | 0.0797 | 0.0796 | 0.0000 | 0.0001 |
| 49.69 to 51.85 | 0.0217 | 0.0216 | 0.0000 | 0.0001 |
| 51.85 to 54.01 | 0.0435 | 0.0433 | 0.0000 | 0.0002 |
| 54.01 to 56.17 | 0.0652 | 0.0647 | 0.0000 | 0.0005 |
| 58.33 to 60.49 | 0.1305 | 0.1300 | 0.0000 | 0.0005 |
| 60.49 to 62.65 | 0.1979 | 0.1971 | 0.0000 | 0.0008 |
| 62.65 to 64.81 | 0.0629 | 0.0627 | 0.0000 | 0.0002 |

#### Heat capacity and entropy

With x = hν/kT, a mode adds k·x²eˣ/(eˣ − 1)² to the heat capacity, k[x/(eˣ − 1) − ln(1 − e⁻ˣ)] to the entropy, and hν/2 + kT ln(1 − e⁻ˣ) to the free energy. These are averaged over the mesh, and given per atom. The mean square frequency is 1139.16 THz², which corresponds to a Debye temperature of (h/k)·√(5⟨ν²⟩/3) = 2091 K.

| T (K) | Free energy (meV) | Energy (meV) | Entropy (k) | Cv (k) | Cv (J/(g K)) |
| --- | --- | --- | --- | --- | --- |
| 0 | 172.10 | 172.10 | 0.0000 | 0.0000 | 0.0000 |
| 30 | 172.05 | 172.22 | 0.0640 | 0.1592 | 0.0336 |
| 40 | 171.97 | 172.40 | 0.1231 | 0.2539 | 0.0536 |
| 50 | 171.84 | 172.65 | 0.1886 | 0.3335 | 0.0704 |
| 75 | 171.25 | 173.53 | 0.3523 | 0.4712 | 0.0994 |
| 100 | 170.33 | 174.65 | 0.5009 | 0.5622 | 0.1186 |
| 125 | 169.11 | 175.94 | 0.6347 | 0.6389 | 0.1348 |
| 150 | 167.60 | 177.40 | 0.7578 | 0.7144 | 0.1507 |
| 200 | 163.84 | 180.82 | 0.9849 | 0.8738 | 0.1843 |
| 250 | 159.14 | 184.94 | 1.1978 | 1.0414 | 0.2197 |
| 300 | 153.53 | 189.79 | 1.4025 | 1.2078 | 0.2548 |
| 350 | 147.06 | 195.34 | 1.6007 | 1.3665 | 0.2882 |
| 400 | 139.75 | 201.55 | 1.7929 | 1.5142 | 0.3194 |
| 450 | 131.62 | 208.37 | 1.9792 | 1.6498 | 0.3480 |
| 500 | 122.70 | 215.75 | 2.1596 | 1.7732 | 0.3740 |
| 600 | 102.60 | 231.97 | 2.5023 | 1.9854 | 0.4188 |
| 700 | 79.64 | 249.85 | 2.8216 | 2.1563 | 0.4548 |
| 800 | 54.03 | 269.04 | 3.1189 | 2.2932 | 0.4837 |
| 900 | 25.95 | 289.29 | 3.3955 | 2.4028 | 0.5068 |
| 1000 | −4.44 | 310.39 | 3.6534 | 2.4909 | 0.5254 |

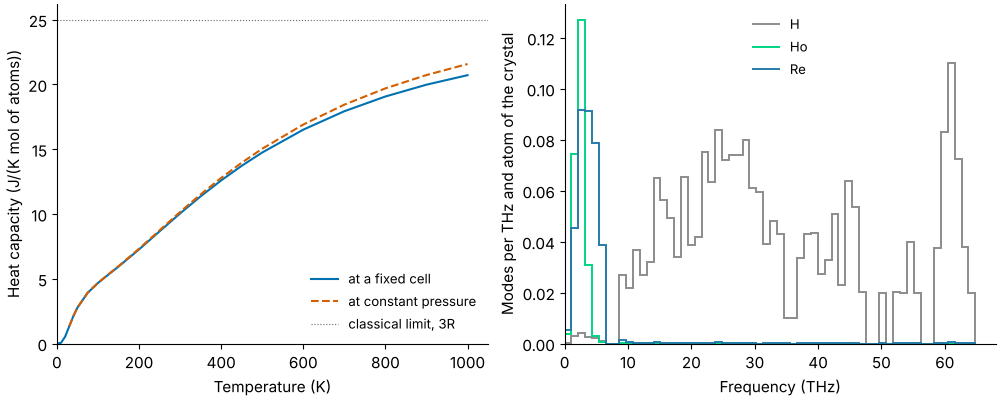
The lattice's heat capacity in S24 (left), and the density of the phonons from which it comes, divided among the elements by their shares of each mode's kinetic energy (right).

#### Stiffness

The cell was strained by ±0.6% in each of the six Voigt directions, with shears as engineering strains, and its atoms were relaxed each time. x, y and z are the Cartesian axes in which the conventional cell's unit vectors are a = (1.000, −0.001, 0.004), b = (−0.270, 0.963, 0.000), c = (−0.021, −0.272, 0.962). Stresses are in GPa, and positive in tension.

| Strain | xx | yy | zz | yz | xz | xy | Energy (meV/atom) | Largest shift (Å) |
| --- | --- | --- | --- | --- | --- | --- | --- | --- |
| +xx | 1.108 | 0.441 | 0.330 | 0.025 | −0.012 | −0.012 | 0.153 | 0.032 |
| −xx | −1.158 | −0.454 | −0.340 | −0.027 | 0.010 | 0.010 | 0.157 | 0.029 |
| +yy | 0.439 | 1.022 | 0.421 | 0.095 | 0.010 | −0.004 | 0.141 | 0.017 |
| −yy | −0.456 | −1.069 | −0.434 | −0.092 | −0.010 | 0.002 | 0.145 | 0.016 |
| +zz | 0.329 | 0.422 | 0.806 | −0.057 | 0.038 | 0.025 | 0.112 | 0.023 |
| −zz | −0.341 | −0.434 | −0.837 | 0.057 | −0.039 | −0.024 | 0.114 | 0.021 |
| +yz | 0.025 | 0.091 | −0.061 | 0.163 | −0.010 | 0.030 | 0.024 | 0.030 |
| −yz | −0.027 | −0.096 | 0.053 | −0.164 | 0.008 | −0.030 | 0.024 | 0.030 |
| +xz | −0.014 | 0.008 | 0.034 | −0.009 | 0.227 | 0.068 | 0.032 | 0.016 |
| −xz | 0.008 | −0.012 | −0.044 | 0.009 | −0.227 | −0.068 | 0.032 | 0.015 |
| +xy | −0.015 | −0.007 | 0.022 | 0.030 | 0.067 | 0.447 | 0.062 | 0.014 |
| −xy | 0.008 | 0.000 | −0.027 | −0.030 | −0.068 | −0.447 | 0.062 | 0.013 |

Each column of the stiffness is the difference between two such stresses over 0.012. So C₁₁ = (1.108 − (−1.158))/0.012 = 188.8 GPa. Making the matrix symmetric and giving it the relaxed structure's symmetry changes no entry by more than 0.1 GPa.

| C (GPa) | xx | yy | zz | yz | xz | xy |
| --- | --- | --- | --- | --- | --- | --- |
| xx | 188.8 | 74.5 | 55.9 | 4.4 | −1.8 | −1.9 |
| yy | 74.5 | 174.2 | 71.3 | 15.5 | 1.7 | −0.6 |
| zz | 55.9 | 71.3 | 136.9 | −9.5 | 6.5 | 4.1 |
| yz | 4.4 | 15.5 | −9.5 | 27.3 | −1.5 | 5.0 |
| xz | −1.8 | 1.7 | 6.5 | −1.5 | 37.8 | 11.3 |
| xy | −1.9 | −0.6 | 4.1 | 5.0 | 11.3 | 74.5 |

Its least eigenvalue is 21.4 GPa, so it resists every strain. Its inverse is the compliance S, and one over the sum of S's upper left nine entries is the static bulk modulus under even pressure, 97.6 GPa.

#### Grüneisen parameters

The force constants were calculated again in each of the twelve strained cells. A mode with eigenvector e and angular frequency ω then has γᵢ = −⟨e|∂D/∂εᵢ|e⟩/(2ω²) = −∂ln ω/∂εᵢ, where D is the dynamical matrix, and its volume parameter is the mean of γ along x, y and z. The optical modes at Γ are these. Modes within 0.005 THz share their mean. No separate long-range electric term is added to the phonons, so the splitting of longitudinal from transverse optical modes is missing at Γ and rough near it.

| Mode | THz | Mostly | γ xx | γ yy | γ zz | γ volume |
| --- | --- | --- | --- | --- | --- | --- |
| 4 | 1.59 | Ho 56% | 2.89 | −0.77 | 4.09 | 2.07 |
| 5 | 1.66 | Ho 51% | 1.10 | 2.00 | 4.51 | 2.54 |
| 6 | 1.74 | Ho 66% | 2.41 | 4.29 | 1.98 | 2.89 |
| 7 | 1.81 | Re 50% | 2.27 | 4.11 | 2.86 | 3.08 |
| 8 | 2.05 | Ho 82% | 2.55 | 0.68 | 2.59 | 1.94 |
| 9 | 2.27 | Ho 70% | 0.67 | 1.81 | 1.37 | 1.28 |
| 10 | 2.30 | Ho 72% | 1.31 | 2.45 | 1.33 | 1.70 |
| 11 | 2.38 | Ho 58% | 1.11 | 0.88 | 1.86 | 1.28 |
| 12 | 2.47 | Ho 58% | 0.54 | 0.80 | 1.48 | 0.94 |
| 13 | 2.64 | Re 52% | 1.99 | 1.74 | 2.46 | 2.06 |
| 14 | 2.69 | Ho 61% | 1.60 | 1.03 | 3.84 | 2.16 |
| 15 | 2.84 | Ho 53% | 2.69 | 0.91 | 2.28 | 1.96 |
| 16 | 3.01 | Re 63% | 1.22 | 1.49 | 2.39 | 1.70 |
| 17 | 3.15 | Ho 74% | 0.80 | 2.63 | 1.65 | 1.70 |
| 18 | 3.21 | Ho 57% | 1.13 | 2.14 | 1.55 | 1.60 |
| 19 | 3.23 | Ho 64% | 1.07 | 3.17 | 1.72 | 1.99 |
| 20 | 3.47 | Re 64% | 1.19 | 1.19 | 1.72 | 1.37 |
| 21 | 3.51 | Re 54% | 1.74 | 2.70 | 1.66 | 2.03 |
| 22 | 3.84 | Re 77% | 1.45 | 1.04 | 2.04 | 1.51 |
| 23 | 3.85 | Re 91% | 1.69 | 1.18 | 1.48 | 1.45 |
| 24 | 4.09 | Re 84% | 0.65 | 0.60 | 1.43 | 0.89 |
| 25 | 4.46 | Re 94% | 0.38 | 0.71 | 1.41 | 0.83 |
| 26 | 4.57 | Re 90% | 1.03 | 1.71 | 0.82 | 1.19 |
| 27 | 5.00 | Re 97% | 0.69 | 1.94 | 0.61 | 1.08 |
| 28 | 5.31 | Re 95% | 1.19 | 1.92 | 0.91 | 1.34 |
| 29 | 5.81 | Re 98% | 0.57 | 1.21 | 1.19 | 0.99 |
| 30 | 6.05 | Re 95% | 0.40 | 0.89 | 0.68 | 0.66 |
| 31 | 9.23 | H 93% | 1.97 | 2.53 | −0.70 | 1.26 |
| 32 | 9.96 | H 95% | 0.31 | 0.18 | 0.30 | 0.26 |
| 33 | 10.87 | H 99% | 0.44 | −1.08 | 3.82 | 1.06 |
| 34 | 11.46 | H 98% | 0.29 | 0.80 | 0.10 | 0.40 |
| 35 | 11.85 | H 98% | −1.12 | 0.26 | 0.66 | −0.07 |
| 36 | 13.06 | H 98% | −0.50 | 0.19 | 0.00 | −0.10 |
| 37 | 13.94 | H 99% | 0.49 | 2.44 | 0.26 | 1.06 |
| 38 | 14.28 | H 99% | −0.68 | 0.23 | −0.11 | −0.19 |
| 39 | 14.41 | H 99% | 0.21 | 1.34 | 2.03 | 1.19 |
| 40 | 14.60 | H 99% | 0.66 | 0.53 | 1.00 | 0.73 |
| 41 | 14.78 | H 99% | 1.12 | 1.47 | 0.29 | 0.96 |
| 42 | 15.27 | H 99% | 1.10 | 1.07 | 1.46 | 1.21 |
| 43 | 15.36 | H 99% | 0.02 | 1.41 | 0.93 | 0.79 |
| 44 | 16.20 | H 99% | 0.56 | 1.50 | 1.04 | 1.03 |
| 45 | 16.90 | H 99% | 0.48 | 1.93 | 0.65 | 1.02 |
| 46 | 16.97 | H 99% | −0.25 | 1.25 | 0.96 | 0.65 |
| 47 | 17.38 | H 100% | −0.20 | 1.96 | 1.01 | 0.92 |
| 48 | 17.82 | H 99% | 0.00 | 1.10 | 0.85 | 0.65 |
| 49 | 18.45 | H 99% | 0.02 | 0.67 | 0.55 | 0.41 |
| 50 | 18.59 | H 99% | 0.59 | 1.64 | 0.58 | 0.94 |
| 51 | 19.34 | H 99% | 0.39 | 1.50 | 0.43 | 0.77 |
| 52 | 20.00 | H 100% | 0.32 | 1.64 | 0.31 | 0.76 |
| 53 | 20.45 | H 99% | 0.08 | 0.95 | 0.34 | 0.45 |
| 54 | 20.95 | H 99% | 0.41 | 1.30 | 1.19 | 0.97 |
| 55 | 21.06 | H 100% | 0.42 | 0.83 | 0.88 | 0.71 |
| 56 | 21.74 | H 99% | 0.38 | 1.07 | 0.58 | 0.68 |
| 57 | 22.02 | H 100% | 0.27 | 1.34 | 1.16 | 0.92 |
| 58 | 22.45 | H 99% | 0.29 | 1.56 | 0.40 | 0.75 |
| 59 | 22.56 | H 100% | 1.01 | 0.80 | 0.38 | 0.73 |
| 60 | 23.17 | H 99% | 0.21 | 1.47 | 0.94 | 0.87 |
| 61 | 23.37 | H 99% | 0.51 | 0.70 | 0.78 | 0.66 |
| 62 | 23.68 | H 99% | 0.66 | 1.07 | 0.96 | 0.90 |
| 63 | 23.88 | H 99% | 0.35 | 0.65 | 0.62 | 0.54 |
| 64 | 24.17 | H 100% | 0.65 | 1.19 | 1.02 | 0.95 |
| 65 | 24.36 | H 99% | 0.38 | 0.47 | 0.53 | 0.46 |
| 66 | 24.66 | H 99% | 0.30 | 0.95 | 0.83 | 0.69 |
| 67 | 24.98 | H 99% | 0.30 | 0.85 | 0.41 | 0.52 |
| 68 | 25.40 | H 99% | 0.21 | 0.68 | 0.83 | 0.57 |
| 69 | 25.66 | H 100% | 0.79 | 0.45 | 0.63 | 0.63 |
| 70 | 26.11 | H 100% | 0.77 | 0.73 | 0.60 | 0.70 |
| 71 | 26.53 | H 100% | 0.97 | 1.04 | 0.70 | 0.91 |
| 72 | 26.64 | H 100% | 0.80 | 0.37 | 0.74 | 0.63 |
| 73 | 26.78 | H 100% | 0.52 | 0.62 | 0.85 | 0.66 |
| 74 | 27.32 | H 100% | 0.94 | 0.39 | 0.64 | 0.66 |
| 75 | 27.42 | H 100% | 0.63 | 0.66 | 0.62 | 0.64 |
| 76 | 27.59 | H 100% | 0.32 | 0.72 | 0.75 | 0.60 |
| 77 | 27.97 | H 100% | 0.90 | 0.52 | 0.51 | 0.64 |
| 78 | 28.16 | H 99% | 0.47 | 0.62 | 0.30 | 0.46 |
| 79 | 28.50 | H 100% | 0.44 | 0.88 | 0.62 | 0.65 |
| 80 | 28.59 | H 100% | 0.41 | 0.56 | 0.76 | 0.58 |
| 81 | 29.02 | H 100% | 0.96 | 0.57 | 0.49 | 0.67 |
| 82 | 29.30 | H 100% | 0.82 | 0.47 | 0.43 | 0.58 |
| 83 | 29.46 | H 100% | 1.38 | 1.38 | 0.64 | 1.13 |
| 84 | 30.16 | H 100% | 0.66 | 0.73 | 0.64 | 0.67 |
| 85 | 30.27 | H 100% | 0.76 | 0.77 | 0.65 | 0.73 |
| 86 | 30.63 | H 100% | 0.64 | 0.09 | 0.82 | 0.52 |
| 87 | 31.21 | H 100% | 0.59 | 0.27 | 0.71 | 0.52 |
| 88 | 32.01 | H 100% | 1.38 | 1.45 | 0.53 | 1.12 |
| 89 | 32.54 | H 100% | −0.31 | 0.73 | 1.07 | 0.49 |
| 90 | 32.66 | H 100% | 1.40 | 1.11 | 0.92 | 1.14 |
| 91 | 33.04 | H 99% | −0.07 | 0.82 | 1.02 | 0.59 |
| 92 | 33.49 | H 100% | 0.68 | 0.62 | 0.49 | 0.60 |
| 93 | 33.65 | H 100% | 1.02 | 0.88 | 0.51 | 0.80 |
| 94 | 34.83 | H 100% | 1.38 | 0.78 | 0.28 | 0.82 |
| 95 | 36.74 | H 100% | −0.04 | 0.13 | 0.78 | 0.29 |
| 96 | 37.39 | H 100% | 1.18 | 1.76 | 0.49 | 1.15 |
| 97 | 38.67 | H 100% | 0.58 | 1.03 | 0.41 | 0.67 |
| 98 | 38.86 | H 100% | 1.53 | 1.75 | 1.25 | 1.51 |
| 99 | 39.27 | H 100% | 0.62 | 1.04 | 0.26 | 0.64 |
| 100 | 39.85 | H 100% | 0.51 | 0.96 | 0.36 | 0.61 |
| 101 | 40.17 | H 100% | 0.43 | 0.97 | 0.41 | 0.60 |
| 102 | 41.47 | H 100% | 0.67 | 0.94 | 0.44 | 0.68 |
| 103 | 41.56 | H 99% | 1.25 | 1.65 | 0.57 | 1.16 |
| 104 | 41.75 | H 100% | 0.75 | 0.89 | 0.46 | 0.70 |
| 105 | 42.41 | H 100% | 1.32 | 0.16 | 0.03 | 0.51 |
| 106 | 42.64 | H 100% | 0.55 | 0.88 | 0.29 | 0.57 |
| 107 | 43.28 | H 100% | 0.48 | 0.91 | 0.23 | 0.54 |
| 108 | 44.30 | H 100% | 0.49 | 0.19 | −0.22 | 0.15 |
| 109 | 44.46 | H 100% | 1.23 | 0.74 | 0.19 | 0.72 |
| 110 | 44.71 | H 100% | 0.91 | 1.14 | 0.45 | 0.83 |
| 111 | 45.33 | H 100% | 0.92 | 0.76 | 0.09 | 0.59 |
| 112 | 45.59 | H 100% | 1.13 | 1.69 | 0.63 | 1.15 |
| 113 | 45.81 | H 100% | 1.29 | 0.71 | 0.29 | 0.76 |
| 114 | 46.97 | H 100% | 1.28 | 0.65 | 0.19 | 0.71 |
| 115 | 50.48 | H 99% | 1.55 | −0.39 | 0.20 | 0.45 |
| 116 | 52.13 | H 100% | 2.35 | 0.08 | −0.16 | 0.75 |
| 117 | 53.42 | H 99% | 0.64 | 0.07 | 0.69 | 0.46 |
| 118 | 54.92 | H 99% | −0.27 | −0.14 | 0.78 | 0.12 |
| 119 | 55.04 | H 99% | 0.11 | 0.30 | 0.55 | 0.32 |
| 120 | 56.03 | H 100% | 0.91 | 0.58 | 0.38 | 0.62 |
| 121 | 59.12 | H 99% | 0.45 | 0.36 | 0.17 | 0.33 |
| 122 | 59.22 | H 100% | 0.15 | 0.03 | 0.50 | 0.23 |
| 123 | 59.45 | H 100% | 0.17 | 0.18 | 0.57 | 0.31 |
| 124 | 59.56 | H 100% | 0.09 | 0.13 | 0.42 | 0.21 |
| 125 | 60.18 | H 99% | 0.09 | 0.22 | 0.60 | 0.30 |
| 126 | 60.29 | H 100% | 0.03 | 0.11 | 0.06 | 0.07 |
| 127 | 60.51 | H 100% | 0.29 | 0.33 | 0.18 | 0.27 |
| 128 | 60.67 | H 99% | 0.57 | 0.38 | 0.26 | 0.40 |
| 129 | 60.76 | H 100% | 0.37 | 0.29 | 0.26 | 0.31 |
| 130 | 60.97 | H 100% | 0.36 | 0.29 | 0.34 | 0.33 |
| 131 | 61.17 | H 100% | 0.36 | 0.32 | 0.20 | 0.29 |
| 132 | 61.53 | H 100% | 0.47 | 0.32 | 0.37 | 0.38 |
| 133 | 61.89 | H 100% | 0.25 | 0.17 | 0.59 | 0.34 |
| 134 | 61.99 | H 100% | 0.47 | 0.37 | 0.41 | 0.42 |
| 135 | 62.59 | H 100% | 0.64 | 0.39 | 0.41 | 0.48 |
| 136 | 62.75 | H 100% | 0.61 | 0.34 | 0.18 | 0.38 |
| 137 | 63.01 | H 100% | 0.28 | 0.38 | 0.38 | 0.35 |
| 138 | 64.81 | H 100% | 0.30 | 0.45 | 0.54 | 0.43 |

Over the whole mesh, with the branches numbered by frequency at each wave vector:

| Branch | Range (THz) | Mean γ | Its standard deviation | Heat capacity at 300 K (k) | Mostly |
| --- | --- | --- | --- | --- | --- |
| 1 | 0.30 to 1.58 | 2.74 | 0.69 | 0.997 | Ho 52% |
| 2 | 0.36 to 1.74 | 1.95 | 0.54 | 0.996 | Ho 52% |
| 3 | 0.59 to 1.88 | 2.17 | 0.46 | 0.994 | Ho 60% |
| 4 | 1.19 to 2.06 | 2.03 | 0.40 | 0.993 | Ho 63% |
| 5 | 1.48 to 2.16 | 2.02 | 0.36 | 0.992 | Ho 63% |
| 6 | 1.73 to 2.27 | 1.97 | 0.38 | 0.991 | Ho 65% |
| 7 | 1.83 to 2.38 | 1.97 | 0.36 | 0.990 | Ho 65% |
| 8 | 2.01 to 2.48 | 1.90 | 0.27 | 0.989 | Ho 69% |
| 9 | 2.12 to 2.60 | 1.83 | 0.33 | 0.988 | Ho 67% |
| 10 | 2.14 to 2.68 | 1.71 | 0.28 | 0.987 | Ho 64% |
| 11 | 2.29 to 2.79 | 1.69 | 0.25 | 0.986 | Ho 64% |
| 12 | 2.47 to 2.87 | 1.69 | 0.27 | 0.985 | Ho 55% |
| 13 | 2.56 to 2.92 | 1.60 | 0.23 | 0.984 | Ho 56% |
| 14 | 2.68 to 3.02 | 1.61 | 0.19 | 0.983 | Ho 51% |
| 15 | 2.80 to 3.09 | 1.67 | 0.19 | 0.982 | Ho 54% |
| 16 | 2.89 to 3.16 | 1.69 | 0.22 | 0.981 | Re 51% |
| 17 | 2.97 to 3.27 | 1.71 | 0.16 | 0.979 | Re 52% |
| 18 | 3.09 to 3.38 | 1.71 | 0.18 | 0.978 | Re 58% |
| 19 | 3.20 to 3.50 | 1.67 | 0.18 | 0.977 | Re 60% |
| 20 | 3.28 to 3.63 | 1.49 | 0.15 | 0.975 | Re 66% |
| 21 | 3.43 to 3.72 | 1.40 | 0.19 | 0.973 | Re 72% |
| 22 | 3.57 to 3.88 | 1.18 | 0.19 | 0.971 | Re 77% |
| 23 | 3.77 to 4.24 | 1.36 | 0.09 | 0.967 | Re 86% |
| 24 | 3.90 to 4.43 | 1.20 | 0.11 | 0.963 | Re 86% |
| 25 | 4.33 to 4.61 | 1.06 | 0.11 | 0.958 | Re 92% |
| 26 | 4.54 to 4.81 | 1.08 | 0.11 | 0.956 | Re 93% |
| 27 | 4.69 to 5.04 | 0.98 | 0.07 | 0.951 | Re 95% |
| 28 | 5.15 to 5.35 | 1.46 | 0.07 | 0.943 | Re 95% |
| 29 | 5.50 to 5.89 | 0.99 | 0.03 | 0.935 | Re 97% |
| 30 | 5.84 to 6.04 | 0.72 | 0.07 | 0.928 | Re 95% |
| 31 | 8.71 to 9.19 | 0.79 | 0.20 | 0.847 | H 92% |
| 32 | 9.40 to 10.62 | 0.40 | 0.13 | 0.816 | H 96% |
| 33 | 10.55 to 11.01 | 0.74 | 0.17 | 0.785 | H 98% |
| 34 | 11.15 to 11.65 | 0.79 | 0.24 | 0.764 | H 98% |
| 35 | 11.59 to 12.08 | 0.13 | 0.25 | 0.746 | H 99% |
| 36 | 12.25 to 13.13 | −0.09 | 0.05 | 0.718 | H 98% |
| 37 | 13.28 to 14.11 | 0.92 | 0.22 | 0.683 | H 99% |
| 38 | 13.90 to 14.40 | 0.45 | 0.31 | 0.665 | H 99% |
| 39 | 14.23 to 14.63 | 0.86 | 0.27 | 0.654 | H 99% |
| 40 | 14.41 to 14.77 | 0.63 | 0.30 | 0.647 | H 99% |
| 41 | 14.79 to 15.32 | 0.68 | 0.21 | 0.629 | H 99% |
| 42 | 14.99 to 15.85 | 0.64 | 0.38 | 0.616 | H 99% |
| 43 | 15.28 to 16.13 | 1.17 | 0.15 | 0.606 | H 99% |
| 44 | 15.95 to 16.53 | 1.04 | 0.24 | 0.586 | H 99% |
| 45 | 16.54 to 17.01 | 0.65 | 0.22 | 0.567 | H 99% |
| 46 | 16.96 to 17.32 | 0.69 | 0.13 | 0.552 | H 99% |
| 47 | 17.37 to 17.71 | 0.75 | 0.11 | 0.540 | H 99% |
| 48 | 17.71 to 18.53 | 0.68 | 0.16 | 0.517 | H 99% |
| 49 | 18.36 to 18.85 | 0.64 | 0.28 | 0.502 | H 99% |
| 50 | 18.58 to 19.31 | 0.90 | 0.09 | 0.486 | H 99% |
| 51 | 18.94 to 19.51 | 0.84 | 0.13 | 0.477 | H 99% |
| 52 | 19.58 to 20.00 | 0.72 | 0.12 | 0.461 | H 99% |
| 53 | 19.89 to 20.72 | 0.75 | 0.26 | 0.443 | H 99% |
| 54 | 20.63 to 21.02 | 0.76 | 0.19 | 0.426 | H 99% |
| 55 | 21.04 to 21.68 | 0.82 | 0.09 | 0.411 | H 100% |
| 56 | 21.71 to 22.04 | 0.67 | 0.09 | 0.394 | H 99% |
| 57 | 22.03 to 22.30 | 0.83 | 0.07 | 0.384 | H 100% |
| 58 | 22.28 to 22.63 | 0.77 | 0.09 | 0.376 | H 100% |
| 59 | 22.48 to 22.82 | 0.84 | 0.07 | 0.370 | H 99% |
| 60 | 22.95 to 23.27 | 0.84 | 0.03 | 0.356 | H 99% |
| 61 | 23.17 to 23.68 | 0.59 | 0.13 | 0.347 | H 99% |
| 62 | 23.47 to 23.90 | 0.76 | 0.14 | 0.339 | H 99% |
| 63 | 23.62 to 24.10 | 0.59 | 0.09 | 0.334 | H 99% |
| 64 | 24.09 to 24.46 | 0.75 | 0.16 | 0.324 | H 99% |
| 65 | 24.22 to 24.63 | 0.59 | 0.10 | 0.319 | H 99% |
| 66 | 24.54 to 24.76 | 0.63 | 0.09 | 0.313 | H 99% |
| 67 | 24.82 to 25.02 | 0.53 | 0.03 | 0.306 | H 99% |
| 68 | 24.99 to 25.38 | 0.60 | 0.08 | 0.299 | H 99% |
| 69 | 25.47 to 25.75 | 0.64 | 0.02 | 0.288 | H 99% |
| 70 | 25.60 to 26.26 | 0.68 | 0.05 | 0.281 | H 100% |
| 71 | 26.29 to 26.64 | 0.77 | 0.06 | 0.268 | H 100% |
| 72 | 26.44 to 26.77 | 0.75 | 0.06 | 0.264 | H 100% |
| 73 | 26.69 to 26.93 | 0.75 | 0.08 | 0.259 | H 100% |
| 74 | 26.89 to 27.33 | 0.71 | 0.07 | 0.254 | H 100% |
| 75 | 27.07 to 27.45 | 0.66 | 0.04 | 0.249 | H 100% |
| 76 | 27.55 to 27.77 | 0.59 | 0.02 | 0.240 | H 100% |
| 77 | 27.70 to 28.02 | 0.67 | 0.04 | 0.236 | H 100% |
| 78 | 28.07 to 28.22 | 0.56 | 0.11 | 0.229 | H 100% |
| 79 | 28.22 to 28.58 | 0.58 | 0.08 | 0.225 | H 100% |
| 80 | 28.39 to 28.67 | 0.61 | 0.04 | 0.221 | H 100% |
| 81 | 28.94 to 29.15 | 0.64 | 0.03 | 0.211 | H 100% |
| 82 | 29.23 to 29.31 | 0.79 | 0.19 | 0.207 | H 100% |
| 83 | 29.46 to 29.57 | 0.95 | 0.15 | 0.202 | H 100% |
| 84 | 29.89 to 30.18 | 0.64 | 0.05 | 0.192 | H 100% |
| 85 | 30.23 to 30.61 | 0.77 | 0.07 | 0.185 | H 100% |
| 86 | 30.65 to 31.13 | 0.54 | 0.02 | 0.176 | H 100% |
| 87 | 31.18 to 31.26 | 0.53 | 0.03 | 0.171 | H 100% |
| 88 | 31.37 to 32.04 | 1.06 | 0.10 | 0.163 | H 100% |
| 89 | 32.03 to 32.52 | 0.66 | 0.23 | 0.154 | H 100% |
| 90 | 32.30 to 32.90 | 1.02 | 0.17 | 0.149 | H 100% |
| 91 | 33.08 to 33.35 | 0.91 | 0.24 | 0.140 | H 100% |
| 92 | 33.44 to 33.59 | 0.58 | 0.18 | 0.136 | H 100% |
| 93 | 33.64 to 34.42 | 0.52 | 0.11 | 0.130 | H 100% |
| 94 | 34.43 to 34.84 | 0.85 | 0.03 | 0.122 | H 100% |
| 95 | 36.69 to 36.75 | 0.41 | 0.08 | 0.097 | H 100% |
| 96 | 37.37 to 37.60 | 0.98 | 0.12 | 0.090 | H 100% |
| 97 | 37.75 to 38.66 | 0.73 | 0.03 | 0.082 | H 99% |
| 98 | 38.65 to 38.90 | 1.56 | 0.08 | 0.078 | H 100% |
| 99 | 38.77 to 39.29 | 0.65 | 0.01 | 0.076 | H 100% |
| 100 | 39.44 to 39.85 | 0.63 | 0.02 | 0.071 | H 100% |
| 101 | 39.89 to 40.17 | 0.61 | 0.01 | 0.068 | H 100% |
| 102 | 40.26 to 41.37 | 0.60 | 0.05 | 0.064 | H 100% |
| 103 | 41.55 to 41.75 | 1.15 | 0.01 | 0.057 | H 99% |
| 104 | 41.79 to 42.33 | 0.69 | 0.02 | 0.054 | H 100% |
| 105 | 42.43 to 43.02 | 0.52 | 0.01 | 0.050 | H 100% |
| 106 | 42.66 to 43.12 | 0.56 | 0.03 | 0.049 | H 100% |
| 107 | 43.29 to 43.44 | 0.53 | 0.01 | 0.047 | H 100% |
| 108 | 44.28 to 44.31 | 0.19 | 0.02 | 0.042 | H 99% |
| 109 | 44.46 to 44.80 | 0.77 | 0.05 | 0.040 | H 100% |
| 110 | 44.69 to 44.98 | 0.79 | 0.04 | 0.040 | H 100% |
| 111 | 45.33 to 45.52 | 0.63 | 0.06 | 0.037 | H 100% |
| 112 | 45.58 to 45.73 | 1.04 | 0.18 | 0.036 | H 100% |
| 113 | 45.69 to 45.82 | 0.80 | 0.14 | 0.036 | H 100% |
| 114 | 46.87 to 46.97 | 0.71 | 0.00 | 0.031 | H 100% |
| 115 | 50.48 to 50.65 | 0.45 | 0.00 | 0.020 | H 99% |
| 116 | 52.13 to 52.30 | 0.77 | 0.01 | 0.016 | H 100% |
| 117 | 53.34 to 53.51 | 0.46 | 0.00 | 0.014 | H 99% |
| 118 | 54.90 to 54.93 | 0.14 | 0.01 | 0.012 | H 99% |
| 119 | 55.03 to 55.06 | 0.32 | 0.01 | 0.012 | H 99% |
| 120 | 56.03 to 56.13 | 0.62 | 0.00 | 0.010 | H 100% |
| 121 | 59.12 to 59.22 | 0.26 | 0.04 | 0.007 | H 100% |
| 122 | 59.23 to 59.42 | 0.28 | 0.03 | 0.007 | H 100% |
| 123 | 59.42 to 59.46 | 0.31 | 0.01 | 0.007 | H 100% |
| 124 | 59.52 to 59.59 | 0.22 | 0.00 | 0.007 | H 100% |
| 125 | 60.14 to 60.20 | 0.32 | 0.02 | 0.006 | H 99% |
| 126 | 60.26 to 60.35 | 0.05 | 0.02 | 0.006 | H 100% |
| 127 | 60.49 to 60.54 | 0.29 | 0.02 | 0.006 | H 100% |
| 128 | 60.64 to 60.77 | 0.32 | 0.05 | 0.006 | H 100% |
| 129 | 60.74 to 60.90 | 0.33 | 0.02 | 0.006 | H 100% |
| 130 | 60.93 to 61.06 | 0.35 | 0.02 | 0.006 | H 100% |
| 131 | 61.10 to 61.21 | 0.29 | 0.01 | 0.005 | H 100% |
| 132 | 61.52 to 61.61 | 0.38 | 0.00 | 0.005 | H 100% |
| 133 | 61.84 to 61.89 | 0.31 | 0.01 | 0.005 | H 100% |
| 134 | 61.94 to 62.00 | 0.44 | 0.01 | 0.005 | H 100% |
| 135 | 62.47 to 62.61 | 0.49 | 0.01 | 0.005 | H 100% |
| 136 | 62.64 to 62.75 | 0.39 | 0.01 | 0.004 | H 100% |
| 137 | 62.91 to 63.02 | 0.35 | 0.00 | 0.004 | H 100% |
| 138 | 64.77 to 64.81 | 0.43 | 0.00 | 0.003 | H 100% |

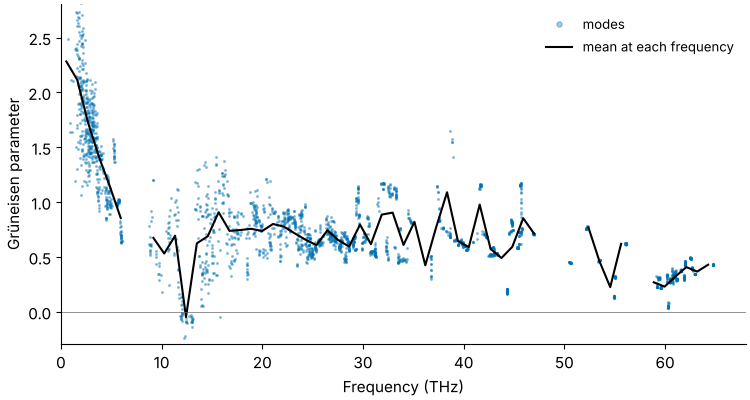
The volume Grüneisen parameters of 2,500 modes of S24 picked at random from the mesh, of which 13 lie outside the plot. A positive one softens as the crystal swells. Modes with a negative one hold 1.8% of the heat capacity at 300 K.

#### Expansion to first order

Warming at a fixed cell builds up a thermal pressure, positive in compression, whose slope with temperature is Σ c·γᵢ/V over the modes, where c is a mode's heat capacity. Letting the cell yield turns that into α = S·Σ c·γ/V. At 300 K, Cv = 1.2078 k per atom and V = 7.244 Å³ per atom, so Cv/V = 2.3019 MPa/K.

| Direction | γ, weighted by heat capacity | Thermal pressure's slope (MPa/K) | α (10⁻⁶/K) |
| --- | --- | --- | --- |
| xx | 1.029 | 2.368 | 5.11 |
| yy | 1.213 | 2.793 | 6.52 |
| zz | 1.285 | 2.957 | 16.13 |
| yz | 0.047 | 0.107 | 6.57 |
| xz | 0.220 | 0.507 | 12.32 |
| xy | −0.060 | −0.138 | −4.87 |

The first three add up to a volume coefficient of 27.8×10⁻⁶/K, and the shears are engineering strains. The tensor's principal values are 0.3, 8.3, 19.2×10⁻⁶/K. Zero-point motion alone swells the static cell by 2.27% in volume. The heat capacity at constant pressure adds T·V·α·C·α, which is 0.0135 k per atom at 300 K.

| T (K) | γ = αBV/Cv | α along a (10⁻⁶/K) | along b | along c | α volume | Volume over the static one (%) | Cp (J/(K mol of atoms)) |
| --- | --- | --- | --- | --- | --- | --- | --- |
| 30 | 1.974 | 1.65 | 0.34 | 3.66 | 6.14 | 2.276 | 1.324 |
| 40 | 1.878 | 2.57 | 0.75 | 5.39 | 9.31 | 2.283 | 2.113 |
| 50 | 1.812 | 3.28 | 1.18 | 6.66 | 11.80 | 2.294 | 2.777 |
| 75 | 1.706 | 4.35 | 2.02 | 8.47 | 15.70 | 2.329 | 3.927 |
| 100 | 1.626 | 4.83 | 2.59 | 9.32 | 17.85 | 2.371 | 4.690 |
| 125 | 1.550 | 5.01 | 3.11 | 9.87 | 19.35 | 2.418 | 5.336 |
| 150 | 1.478 | 5.05 | 3.68 | 10.37 | 20.62 | 2.468 | 5.971 |
| 200 | 1.350 | 5.01 | 5.00 | 11.39 | 23.05 | 2.577 | 7.318 |
| 250 | 1.251 | 5.03 | 6.37 | 12.44 | 25.45 | 2.698 | 8.738 |
| 300 | 1.177 | 5.17 | 7.68 | 13.41 | 27.77 | 2.831 | 10.155 |
| 350 | 1.121 | 5.40 | 8.86 | 14.27 | 29.92 | 2.975 | 11.512 |
| 400 | 1.078 | 5.71 | 9.88 | 15.00 | 31.87 | 3.130 | 12.783 |
| 450 | 1.043 | 6.05 | 10.75 | 15.62 | 33.62 | 3.294 | 13.958 |
| 500 | 1.016 | 6.39 | 11.49 | 16.15 | 35.17 | 3.466 | 15.034 |
| 600 | 0.973 | 7.05 | 12.66 | 16.98 | 37.75 | 3.831 | 16.905 |
| 700 | 0.944 | 7.62 | 13.50 | 17.61 | 39.74 | 4.219 | 18.439 |
| 800 | 0.922 | 8.10 | 14.11 | 18.08 | 41.28 | 4.624 | 19.693 |
| 900 | 0.905 | 8.49 | 14.57 | 18.46 | 42.49 | 5.044 | 20.722 |
| 1000 | 0.893 | 8.80 | 14.92 | 18.75 | 43.45 | 5.473 | 21.572 |

Under 30 K the mesh is too coarse for the few modes that count.

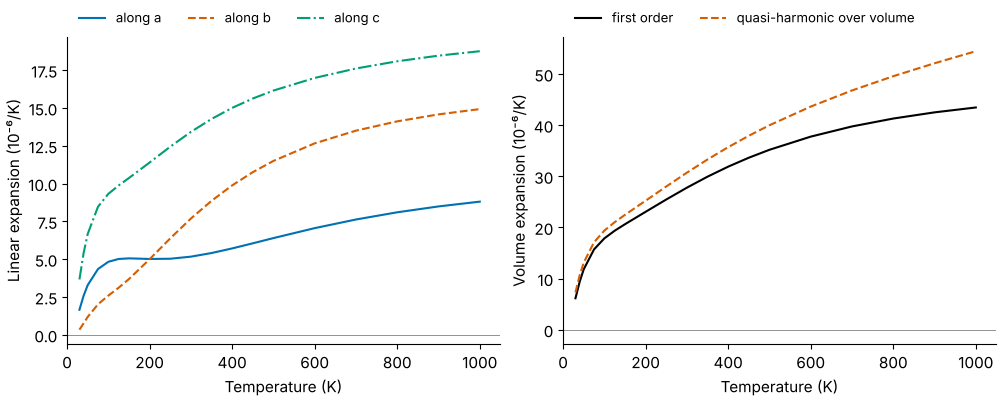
The coefficients of thermal expansion of S24, along the conventional cell's axes to first order (left) and of its volume (right). The quasi-harmonic curve ends where its least free energy leaves the volumes in the fit, or at 1,000 K.

#### The quasi-harmonic approximation over volume

At each of these volumes the cell's shape and the atoms were relaxed in the static potential, and the phonons were calculated again. Energies are in meV per atom, the static one being measured from the static minimum.

| Change (%) | Volume (Å³/atom) | Static energy | Static pressure (GPa) | Lowest mode (THz) | Mean (THz) | Phonons' free energy at 0 K | 300 K | 600 K | 900 K | In the fit |
| --- | --- | --- | --- | --- | --- | --- | --- | --- | --- | --- |
| −3.5 | 6.991 | 2.87 | 3.734 | 0.32 | 28.316 | 175.66 | 157.91 | 108.45 | 33.62 | yes |
| −2.0 | 7.100 | 0.91 | 2.054 | 0.31 | 28.068 | 174.12 | 156.03 | 105.96 | 30.36 | yes |
| −1.0 | 7.172 | 0.22 | 1.002 | 0.31 | 27.904 | 173.10 | 154.78 | 104.28 | 28.17 | yes |
| 0.0 | 7.244 | 0.00 | 0.000 | 0.30 | 27.742 | 172.10 | 153.53 | 102.60 | 25.95 | yes |
| 1.0 | 7.317 | 0.22 | −0.951 | 0.30 | 27.581 | 171.10 | 152.29 | 100.91 | 23.72 | yes |
| 2.0 | 7.389 | 0.85 | −1.854 | 0.29 | 27.425 | 170.13 | 151.08 | 99.27 | 21.57 | yes |
| 3.5 | 7.498 | 2.55 | −3.122 | 0.29 | 27.195 | 168.70 | 149.27 | 96.81 | 18.32 | yes |
| 5.0 | 7.607 | 5.07 | −4.296 | 0.28 | 26.972 | 167.32 | 147.50 | 94.36 | 15.07 | yes |
| 7.0 | 7.752 | 9.60 | −5.706 | 0.25 | 26.677 | 165.49 | 145.09 | 90.98 | 10.54 | yes |
| 9.5 | 7.933 | 16.90 | −7.154 | 0.18 | 26.367 | 163.57 | 142.52 | 87.36 | 5.69 | yes |

The static energy is fitted by a third-order Birch–Murnaghan curve, which gives the calculated pressures within 0.09 GPa, and the phonons' free energy by a parabola, which misses it at 300 K by at most 0.127 meV per atom. Their sum F is least at the equilibrium volume. There B = V·∂²F/∂V², α = (∂s/∂V)/B with s the entropy, and Cp = Cv + T·V·B·α².

| T (K) | Volume (Å³/atom) | B (GPa) | α volume (10⁻⁶/K) | The same to first order | Cp (J/(K mol of atoms)) |
| --- | --- | --- | --- | --- | --- |
| 0 | 7.4097 | 92.8 | 0.0 | 0.0 | 0.000 |
| 50 | 7.4118 | 92.6 | 13.1 | 11.8 | 2.881 |
| 75 | 7.4147 | 92.3 | 17.1 | 15.7 | 4.008 |
| 100 | 7.4182 | 92.1 | 19.4 | 17.9 | 4.759 |
| 125 | 7.4220 | 91.8 | 21.0 | 19.3 | 5.404 |
| 150 | 7.4260 | 91.5 | 22.5 | 20.6 | 6.049 |
| 200 | 7.4347 | 90.8 | 25.2 | 23.0 | 7.424 |
| 250 | 7.4448 | 90.1 | 28.0 | 25.5 | 8.876 |
| 300 | 7.4556 | 89.4 | 30.7 | 27.8 | 10.320 |
| 350 | 7.4676 | 88.6 | 33.3 | 29.9 | 11.701 |
| 400 | 7.4803 | 87.8 | 35.7 | 31.9 | 12.991 |
| 450 | 7.4942 | 86.9 | 37.9 | 33.6 | 14.183 |
| 500 | 7.5088 | 86.1 | 40.0 | 35.2 | 15.274 |
| 600 | 7.5404 | 84.3 | 43.6 | 37.7 | 17.171 |
| 700 | 7.5745 | 82.5 | 46.8 | 39.7 | 18.731 |
| 800 | 7.6110 | 80.6 | 49.6 | 41.3 | 20.015 |
| 900 | 7.6499 | 78.7 | 52.1 | 42.5 | 21.079 |
| 1000 | 7.6908 | 76.8 | 54.5 | 43.4 | 21.973 |

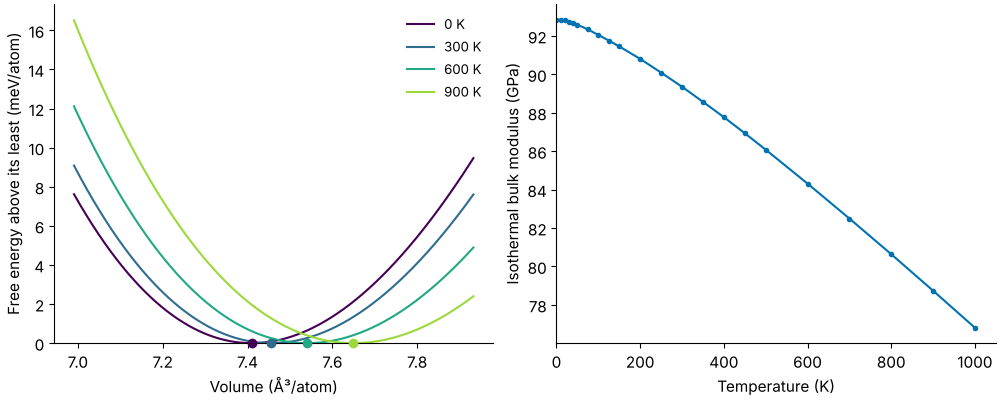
The fitted quasi-harmonic free energy of S24 against volume, each curve measured from its own lowest value, with a dot on each minimum that lies inside the range (left). The bulk modulus is the curvature at the minimum (right).

#### Error bars

The first-order calculation was repeated with a supercell of 368 atoms, a mesh of 8×4×4 and strains of ±1.0%. Its lowest mode is 0.47 THz. At 300 K the two runs give the following.

| Run | α along a (10⁻⁶/K) | along b | along c | α volume | γ = αBV/Cv | Static B (GPa) | Cp (J/(K mol of atoms)) | Entropy (J/(K mol of atoms)) |
| --- | --- | --- | --- | --- | --- | --- | --- | --- |
| Main | 5.17 | 7.68 | 13.41 | 27.77 | 1.18 | 97.58 | 10.15 | 11.66 |
| Repeated | 4.98 | 7.69 | 13.16 | 27.51 | 1.17 | 97.59 | 10.15 | 11.66 |

The fit over volume was repeated without an outer volume.

| Fit | B (GPa) | α volume (10⁻⁶/K) |
| --- | --- | --- |
| All volumes | 89.35 | 30.70 |
| Without the smallest | 90.07 | 30.55 |
| Without the largest | 87.93 | 31.67 |

The potential was tested against r²SCAN+rVV10 in a cell of 46 atoms of S24, at rest and with every atom moved at random by about 0.06 Å along each axis, one way and then the opposite way. The part of the forces that changes sign is harmonic, and the part that keeps its sign is anharmonic.

| Part | DFT's rms force (eV/Å) | The potential's over DFT's, by least squares | Rms miss |
| --- | --- | --- | --- |
| Harmonic | 0.8354 | 1.01 | 3% |
| Anharmonic | 0.1750 | 1.00 | 7% |

Scaling each set of constants to match DFT gives a further row. The expansion goes as the cubic constants over the square of the harmonic ones, γ as their plain ratio, B as the harmonic ones, and the entropy as −1.5R times their logarithm.

| Value | Source | Arithmetic | Change |
| --- | --- | --- | --- |
| Volume expansion, first order (10⁻⁶/K) | supercell, mesh and strain | 27.51 − 27.77 | −0.26 |
| Volume expansion, first order (10⁻⁶/K) | the two theories | 30.70 − 27.77 | 2.93 |
| Volume expansion, first order (10⁻⁶/K) | the potential against DFT | 27.77 × (1.01²/1.00 − 1) | 0.56 |
| Volume expansion, quasi-harmonic over volume (10⁻⁶/K) | the two theories | 27.77 − 30.70 | −2.93 |
| Volume expansion, quasi-harmonic over volume (10⁻⁶/K) | the fit's range | 31.67 − 30.70 | 0.97 |
| Volume expansion, quasi-harmonic over volume (10⁻⁶/K) | the potential against DFT | 30.70 × (1.01²/1.00 − 1) | 0.62 |
| Grüneisen parameter, αBV/Cv | supercell, mesh and strain | 1.17 − 1.18 | −0.01 |
| Grüneisen parameter, αBV/Cv | the two theories | 2.93 × 0.0424, which is BV/Cv in 10⁶ K | 0.12 |
| Grüneisen parameter, αBV/Cv | the potential against DFT | 1.18 × (1.01/1.00 − 1) | 0.01 |
| Cp (J/(K mol of atoms)) | supercell, mesh and strain | 10.15 − 10.15 | 0.00 |
| Cp (J/(K mol of atoms)) | the expansion's bar | 2 × 2.99/27.77 × 0.11, which is Cp − Cv | 0.02 |
| Vibrational entropy (J/(K mol of atoms)) | supercell, mesh and strain | 11.66 − 11.66 | 0.00 |
| Vibrational entropy (J/(K mol of atoms)) | the potential against DFT | 1.5R × ln 1.01 | 0.12 |
| Static bulk modulus (GPa) | supercell, mesh and strain | 97.59 − 97.58 | 0.01 |
| Static bulk modulus (GPa) | the potential against DFT | 97.58 × (1/1.01 − 1) | −0.97 |
| Bulk modulus, quasi-harmonic over volume (GPa) | the fit's range | 87.93 − 89.35 | −1.42 |
| Bulk modulus, quasi-harmonic over volume (GPa) | the potential against DFT | 89.35 × (1/1.01 − 1) | −0.88 |

A value's bar is the root of the sum of the squares of its changes, and at least one in the last place that is printed.

### The polymorph's values

| At 300 K | Value | Error bar | The bar covers |
| --- | --- | --- | --- |
| Volume expansion, first order (10⁻⁶/K) | 27.8 | ±3.0 | supercell, mesh and strain; the two theories; the potential against DFT |
| Volume expansion, quasi-harmonic over volume (10⁻⁶/K) | 30.7 | ±3.1 | the two theories; the fit's range; the potential against DFT |
| Grüneisen parameter, αBV/Cv | 1.18 | ±0.12 | supercell, mesh and strain; the two theories; the potential against DFT |
| Cp (J/(K mol of atoms)) | 10.15 | ±0.02 | supercell, mesh and strain; the expansion's bar |
| Vibrational entropy (J/(K mol of atoms)) | 11.66 | ±0.12 | supercell, mesh and strain; the potential against DFT |
| Static bulk modulus (GPa) | 97.6 | ±1.0 | supercell, mesh and strain; the potential against DFT |
| Bulk modulus, quasi-harmonic over volume (GPa) | 89.4 | ±1.7 | the fit's range; the potential against DFT |
| Cp (J/(g K)) | 0.258 | ±0.001 | supercell, mesh and strain; the expansion's bar |
| Debye temperature of the hot limit, from the mean square frequency (K) | 2091 | not calculated | nothing |

The linear expansion of S24 at 300 K, to first order and in 10⁻⁶/K, is:

| Run | Along a | Along b | Along c | Least principal value | Middle | Greatest |
| --- | --- | --- | --- | --- | --- | --- |
| Main | 5.2 | 7.7 | 13.4 | 0.3 | 8.3 | 19.2 |
| Repeated with other settings | 5.0 | 7.7 | 13.2 | 0.3 | 8.3 | 19.0 |

As a test, six supercells were drawn from the harmonic phonons' own distribution of displacements, with zero-point motion. This is the rms force that the harmonic constants miss in them, as a share of the whole, at the first of 100, 300 and 600 K where it passes 40%. A large share need not shift an element's mean frequency much.

| T (K) | All atoms of S24 | H | Ho | Re |
| --- | --- | --- | --- | --- |
| 100 | 37% | 36% | 45% | 39% |
| 300 | 41% | 39% | 56% | 41% |

No bar covers anharmonicity beyond the quasi-harmonic level or the functional's error. The test against DFT enters only as overall ratios of the forces in a fixed cell, and strains nothing, so the potential's error can be far over these bars, most of all in the bulk modulus. In S24 41% of the rms force at 300 K isn't harmonic, so its values at that temperature and above are rough. For Ho in S24 45% of the rms force isn't harmonic at 100 K, so that element's motion is rough from there. No separate long-range electric term is added to the phonons, so the splitting of longitudinal from transverse optical modes is missing at Γ and rough near it. Values above room temperature assume that the phase survives.

## Thermal conductivity of the lattice of polymorph S24

The phonons here are calculated in the learned interatomic potential that was used for the structure search.

Phonons carry heat in two ways. Each mode travels as a particle until it is scattered, which gives κ = Σ c·v·v·τ/V from its heat capacity c, group velocity v and lifetime τ. Where branches lie closer together than their widths, heat also passes between them like a wave. That second part, the coherence, comes from the terms of the Green–Kubo formula that join two different branches at one wave vector, each weighted by a Lorentzian of their difference in frequency with the sum of their widths. It is negligible in simple crystals, but its share grows with temperature, and it can dominate in large or soft cells. Both need the modes' widths, and so the cubic part of the energy.

### Polymorph S24

The structure (46 atoms in the primitive cell) is at rest in the potential, and its harmonic constants come from a supercell of 690 atoms.

#### How anharmonic it is

Six supercells were drawn at each temperature from the harmonic phonons' own distribution of displacements, with zero-point motion and without modes under 0.3 THz. The measure is the rms of the force that the harmonic constants miss, over the rms of the whole force. Perturbation theory is taken here to be rough where that passes 0.4.

| T (K) | All atoms | H | Ho | Re |
| --- | --- | --- | --- | --- |
| 100 | 0.374 | 0.359 | 0.448 | 0.388 |
| 300 | 0.406 | 0.392 | 0.561 | 0.411 |
| 600 | 0.480 | 0.480 | 0.587 | 0.462 |

#### Third-order force constants

Each atom of the primitive cell was moved by ±0.03 Å along each axis, together with each atom within 4.49 Å of it, in a supercell of 276 atoms. That took 84,816 supercells. From the force F on a third atom, Φ = −[F(+,+) − F(+,−) − F(−,+) + F(−,−)]/(4h²), where h is the step. The constants were kept for the 57,076 ordered sets of three atoms, the first in the primitive cell, that all lie within that range of one another. They should not depend on the order of the three, and averaging over the orders changed them by 0.74%. They should also sum to zero over any one atom, since moving the whole crystal costs nothing. The cut-off breaks that rule slightly, and restoring it changed them by 2.63%.

#### Widths

A mode decays into two others, or merges with one, at a rate given by the golden rule, and its width is that rate over 2π. The sum runs over a mesh of 84 wave vectors, of which 43 are distinct, with tetrahedra for the conservation of energy. Natural isotopes add a width that doesn't depend on temperature. Widths here are full widths in THz, and a lifetime is τ = 1/(2π × width). These are the optical modes at Γ. The rule fails for a mode that is wider than its frequency, and overstates the isotopes' width in a flat branch. No separate long-range electric term is added to the phonons, so the splitting of longitudinal from transverse optical modes is missing at Γ and rough near it.

| Mode | THz | Width at 100 K | 300 K | 600 K | From isotopes | Lifetime at 300 K (ps) |
| --- | --- | --- | --- | --- | --- | --- |
| 4 | 1.59 | 0.0185 | 0.0721 | 0.1575 | 0.0000 | 2.21 |
| 5 | 1.66 | 0.0089 | 0.0339 | 0.0747 | 0.0000 | 4.69 |
| 6 | 1.74 | 0.0267 | 0.1124 | 0.2589 | 0.0000 | 1.42 |
| 7 | 1.81 | 0.0085 | 0.0355 | 0.0816 | 0.0000 | 4.48 |
| 8 | 2.05 | 0.0080 | 0.0351 | 0.0848 | 0.0000 | 4.54 |
| 9 | 2.27 | 0.0047 | 0.0222 | 0.0528 | 0.0000 | 7.16 |
| 10 | 2.30 | 0.0055 | 0.0232 | 0.0544 | 0.0000 | 6.84 |
| 11 | 2.38 | 0.0103 | 0.0583 | 0.1391 | 0.0000 | 2.73 |
| 12 | 2.47 | 0.0062 | 0.0275 | 0.0676 | 0.0000 | 5.78 |
| 13 | 2.64 | 0.0119 | 0.0552 | 0.1356 | 0.0001 | 2.88 |
| 14 | 2.69 | 0.0150 | 0.0619 | 0.1423 | 0.0000 | 2.57 |
| 15 | 2.84 | 0.0094 | 0.0465 | 0.1107 | 0.0001 | 3.42 |
| 16 | 3.01 | 0.0132 | 0.0518 | 0.1201 | 0.0001 | 3.07 |
| 17 | 3.15 | 0.0148 | 0.0560 | 0.1316 | 0.0000 | 2.84 |
| 18 | 3.21 | 0.0084 | 0.0342 | 0.0816 | 0.0001 | 4.64 |
| 19 | 3.23 | 0.0152 | 0.0607 | 0.1411 | 0.0001 | 2.62 |
| 20 | 3.47 | 0.0206 | 0.0738 | 0.1641 | 0.0001 | 2.15 |
| 21 | 3.51 | 0.0195 | 0.0687 | 0.1561 | 0.0001 | 2.32 |
| 22 | 3.84 | 0.0341 | 0.1094 | 0.2307 | 0.0001 | 1.45 |
| 23 | 3.85 | 0.0183 | 0.0612 | 0.1326 | 0.0005 | 2.58 |
| 24 | 4.09 | 0.0290 | 0.0966 | 0.2107 | 0.0002 | 1.64 |
| 25 | 4.46 | 0.0215 | 0.0756 | 0.1774 | 0.0013 | 2.07 |
| 26 | 4.57 | 0.0359 | 0.1162 | 0.2545 | 0.0006 | 1.36 |
| 27 | 5.00 | 0.0183 | 0.0551 | 0.1189 | 0.0004 | 2.86 |
| 28 | 5.31 | 0.0233 | 0.0904 | 0.2105 | 0.0029 | 1.71 |
| 29 | 5.81 | 0.0178 | 0.0617 | 0.1481 | 0.0016 | 2.52 |
| 30 | 6.05 | 0.0365 | 0.1418 | 0.3331 | 0.0000 | 1.12 |
| 31 | 9.23 | 0.4014 | 1.6651 | 3.7476 | 0.0000 | 0.0956 |
| 32 | 9.96 | 0.3508 | 1.4185 | 3.2136 | 0.0019 | 0.112 |
| 33 | 10.87 | 0.3279 | 1.2560 | 2.8578 | 0.0076 | 0.126 |
| 34 | 11.46 | 0.5178 | 1.6526 | 3.7238 | 0.0027 | 0.0961 |
| 35 | 11.85 | 0.4241 | 1.5139 | 3.5359 | 0.0014 | 0.105 |
| 36 | 13.06 | 0.3987 | 1.4220 | 3.1901 | 0.0067 | 0.111 |
| 37 | 13.94 | 0.3005 | 1.0525 | 2.3769 | 0.0025 | 0.151 |
| 38 | 14.28 | 0.6987 | 2.0013 | 4.2349 | 0.0084 | 0.0792 |
| 39 | 14.41 | 0.3344 | 1.3797 | 3.5280 | 0.0067 | 0.115 |
| 40 | 14.60 | 0.2871 | 1.0310 | 2.5976 | 0.0127 | 0.153 |
| 41 | 14.78 | 0.4875 | 1.5672 | 3.4305 | 0.0000 | 0.102 |
| 42 | 15.27 | 0.4198 | 1.4487 | 3.2995 | 0.0086 | 0.109 |
| 43 | 15.36 | 0.6345 | 1.9071 | 4.1115 | 0.0048 | 0.0832 |
| 44 | 16.20 | 0.6299 | 1.9715 | 4.6167 | 0.0124 | 0.0802 |
| 45 | 16.90 | 0.4896 | 1.5388 | 3.5560 | 0.0068 | 0.103 |
| 46 | 16.97 | 0.4744 | 1.6920 | 4.0005 | 0.0000 | 0.0941 |
| 47 | 17.38 | 0.3958 | 1.2420 | 3.0084 | 0.0008 | 0.128 |
| 48 | 17.82 | 0.5374 | 1.6508 | 3.6361 | 0.0070 | 0.0960 |
| 49 | 18.45 | 0.3967 | 1.2156 | 2.6782 | 0.0202 | 0.129 |
| 50 | 18.59 | 0.5270 | 1.5532 | 3.4019 | 0.0027 | 0.102 |
| 51 | 19.34 | 0.4560 | 1.4311 | 3.1579 | 0.0178 | 0.110 |
| 52 | 20.00 | 0.3941 | 1.0765 | 2.4451 | 0.0006 | 0.148 |
| 53 | 20.45 | 0.5519 | 1.2400 | 2.5868 | 0.0130 | 0.127 |
| 54 | 20.95 | 0.4841 | 1.5540 | 3.9023 | 0.0366 | 0.100 |
| 55 | 21.06 | 0.6121 | 1.4762 | 3.1810 | 0.0077 | 0.107 |
| 56 | 21.74 | 0.4943 | 1.4004 | 2.9780 | 0.0009 | 0.114 |
| 57 | 22.02 | 0.4546 | 1.3816 | 3.2215 | 0.0000 | 0.115 |
| 58 | 22.45 | 0.3879 | 0.9468 | 2.0807 | 0.0072 | 0.167 |
| 59 | 22.56 | 0.3222 | 0.8248 | 1.6916 | 0.1158 | 0.169 |
| 60 | 23.17 | 0.3083 | 1.3257 | 3.9215 | 0.0555 | 0.115 |
| 61 | 23.37 | 1.0297 | 2.1349 | 4.2571 | 0.0019 | 0.0745 |
| 62 | 23.68 | 0.3124 | 1.1991 | 3.1497 | 0.0102 | 0.132 |
| 63 | 23.88 | 1.0297 | 1.9576 | 3.8396 | 0.0203 | 0.0805 |
| 64 | 24.17 | 0.3595 | 1.4042 | 3.9873 | 0.0211 | 0.112 |
| 65 | 24.36 | 0.4879 | 1.4855 | 3.1739 | 0.0095 | 0.106 |
| 66 | 24.66 | 0.2483 | 0.8970 | 2.3625 | 0.0533 | 0.167 |
| 67 | 24.98 | 0.6067 | 1.4677 | 3.2338 | 0.0386 | 0.106 |
| 68 | 25.40 | 0.5781 | 1.3077 | 2.5744 | 0.0000 | 0.122 |
| 69 | 25.66 | 0.6107 | 1.2271 | 2.3657 | 0.1021 | 0.120 |
| 70 | 26.11 | 0.8850 | 1.6958 | 3.2231 | 0.0173 | 0.0929 |
| 71 | 26.53 | 1.6719 | 2.6712 | 4.7799 | 0.0204 | 0.0591 |
| 72 | 26.64 | 0.9113 | 2.4489 | 5.2802 | 0.0877 | 0.0627 |
| 73 | 26.78 | 0.8925 | 1.9318 | 4.2651 | 0.0176 | 0.0816 |
| 74 | 27.32 | 0.7013 | 1.2967 | 2.4745 | 0.0124 | 0.122 |
| 75 | 27.42 | 0.7972 | 1.5431 | 2.9074 | 0.0073 | 0.103 |
| 76 | 27.59 | 0.7192 | 1.5379 | 3.0644 | 0.0085 | 0.103 |
| 77 | 27.97 | 0.9781 | 1.7949 | 3.4864 | 0.0187 | 0.0878 |
| 78 | 28.16 | 1.3174 | 2.3310 | 4.3733 | 0.2958 | 0.0606 |
| 79 | 28.50 | 1.0149 | 1.9277 | 3.6936 | 0.0404 | 0.0809 |
| 80 | 28.59 | 1.1534 | 2.1839 | 4.1666 | 0.1713 | 0.0676 |
| 81 | 29.02 | 1.1599 | 2.0401 | 3.8146 | 0.0151 | 0.0774 |
| 82 | 29.30 | 1.2032 | 2.1135 | 3.8500 | 0.0091 | 0.0750 |
| 83 | 29.46 | 0.6653 | 1.1437 | 2.1438 | 0.0000 | 0.139 |
| 84 | 30.16 | 2.2188 | 3.4663 | 6.1661 | 0.0162 | 0.0457 |
| 85 | 30.27 | 1.6221 | 2.8028 | 5.1455 | 0.0318 | 0.0561 |
| 86 | 30.63 | 1.1242 | 1.7315 | 3.1250 | 0.0000 | 0.0919 |
| 87 | 31.21 | 0.7058 | 1.1973 | 2.1727 | the rule fails | none |
| 88 | 32.01 | 0.7303 | 1.5085 | 2.9982 | 0.3990 | 0.0834 |
| 89 | 32.54 | 1.5997 | 3.8669 | 7.7518 | 0.0079 | 0.0411 |
| 90 | 32.66 | 1.1386 | 2.4901 | 4.8339 | 0.1573 | 0.0601 |
| 91 | 33.04 | 1.0350 | 1.8841 | 3.5996 | 0.0000 | 0.0845 |
| 92 | 33.49 | 1.0779 | 2.5080 | 5.3144 | 0.3220 | 0.0562 |
| 93 | 33.65 | 1.2969 | 2.5103 | 4.7784 | 0.0000 | 0.0634 |
| 94 | 34.83 | 1.5457 | 2.9161 | 5.6958 | 0.2381 | 0.0505 |
| 95 | 36.74 | 1.1082 | 2.0025 | 3.6310 | the rule fails | none |
| 96 | 37.39 | 2.1407 | 2.7092 | 4.2364 | 0.8118 | 0.0452 |
| 97 | 38.67 | 4.1220 | 5.5879 | 8.9915 | 0.0689 | 0.0281 |
| 98 | 38.86 | 1.4875 | 2.0806 | 3.4289 | 0.9098 | 0.0532 |
| 99 | 39.27 | 4.8616 | 6.3361 | 9.9656 | 0.7579 | 0.0224 |
| 100 | 39.85 | 8.2848 | 9.7865 | 14.4751 | 0.0000 | 0.0163 |
| 101 | 40.17 | 2.6036 | 3.6859 | 6.0405 | 0.6423 | 0.0368 |
| 102 | 41.47 | 4.6373 | 6.3945 | 10.2064 | 0.0000 | 0.0249 |
| 103 | 41.56 | 3.2034 | 4.9094 | 8.3475 | 0.0000 | 0.0324 |
| 104 | 41.75 | 4.8670 | 6.4392 | 10.0171 | 0.0157 | 0.0247 |
| 105 | 42.41 | 1.9666 | 2.8912 | 4.7831 | 0.0000 | 0.0550 |
| 106 | 42.64 | 2.5163 | 4.1103 | 7.0376 | 0.0076 | 0.0386 |
| 107 | 43.28 | 2.4716 | 3.7969 | 6.3215 | 0.0022 | 0.0419 |
| 108 | 44.30 | 3.0273 | 3.7791 | 5.6860 | the rule fails | none |
| 109 | 44.46 | 2.4885 | 3.5725 | 5.7417 | 0.2548 | 0.0416 |
| 110 | 44.71 | 3.9306 | 5.8082 | 9.3910 | 1.4681 | 0.0219 |
| 111 | 45.33 | 4.1466 | 5.0886 | 7.4811 | 0.0096 | 0.0312 |
| 112 | 45.59 | 2.3608 | 3.2674 | 5.1235 | 0.2940 | 0.0447 |
| 113 | 45.81 | 1.8737 | 2.4619 | 3.7638 | 0.7859 | 0.0490 |
| 114 | 46.97 | 2.1741 | 2.6545 | 3.8793 | 0.0316 | 0.0593 |
| 115 | 50.48 | 2.0444 | 2.5405 | 3.7200 | 0.0000 | 0.0626 |
| 116 | 52.13 | 0.7078 | 1.1199 | 1.8460 | 0.0000 | 0.142 |
| 117 | 53.42 | 0.3633 | 0.5140 | 0.8132 | the rule fails | none |
| 118 | 54.92 | 3.6467 | 3.8065 | 4.7374 | the rule fails | none |
| 119 | 55.04 | 2.6961 | 2.9284 | 3.7840 | the rule fails | none |
| 120 | 56.03 | 0.8353 | 1.1681 | 1.8428 | 0.1440 | 0.121 |
| 121 | 59.12 | 1.3146 | 1.6139 | 2.2780 | 0.6969 | 0.0689 |
| 122 | 59.22 | 1.5279 | 1.6350 | 2.0458 | 0.0000 | 0.0973 |
| 123 | 59.45 | 1.1692 | 1.5132 | 2.2077 | 0.2562 | 0.0900 |
| 124 | 59.56 | 0.6065 | 0.7375 | 1.0302 | the rule fails | none |
| 125 | 60.18 | 0.2084 | 0.3139 | 0.5057 | the rule fails | none |
| 126 | 60.29 | 0.2585 | 0.2981 | 0.4008 | the rule fails | none |
| 127 | 60.51 | 2.3094 | 2.5034 | 3.1545 | the rule fails | none |
| 128 | 60.67 | 0.1761 | 0.3195 | 0.5627 | the rule fails | none |
| 129 | 60.76 | 0.8115 | 0.9450 | 1.2677 | 0.5645 | 0.105 |
| 130 | 60.97 | 0.5313 | 0.6597 | 0.9284 | 1.0712 | 0.0919 |
| 131 | 61.17 | 0.7585 | 0.9168 | 1.2633 | the rule fails | none |
| 132 | 61.53 | 0.5385 | 0.6209 | 0.8232 | the rule fails | none |
| 133 | 61.89 | 0.6159 | 0.7465 | 1.0264 | the rule fails | none |
| 134 | 61.99 | 4.5740 | 4.7649 | 5.7256 | the rule fails | none |
| 135 | 62.59 | 0.4945 | 0.6769 | 1.0092 | the rule fails | none |
| 136 | 62.75 | 0.4701 | 0.6124 | 0.8867 | the rule fails | none |
| 137 | 63.01 | 0.5641 | 0.6564 | 0.8728 | the rule fails | none |
| 138 | 64.81 | 0.1768 | 0.2603 | 0.4053 | the rule fails | none |

Over the whole mesh at 300 K, with the branches numbered by frequency and the means weighted by heat capacity:

| Branch | Mean THz | Heat capacity (kJ/(m³ K)) | Mean speed (km/s) | Mean width (THz) | Particle conductivity (mW/(m K)) |
| --- | --- | --- | --- | --- | --- |
| 1 | 1.20 | 40.8 | 1.128 | 0.0581 | 134.3 |
| 2 | 1.43 | 40.8 | 0.975 | 0.0454 | 238.3 |
| 3 | 1.65 | 40.7 | 0.849 | 0.0488 | 94.2 |
| 4 | 1.78 | 41.1 | 0.622 | 0.0463 | 35.3 |
| 5 | 1.91 | 41.1 | 0.620 | 0.0449 | 31.7 |
| 6 | 2.04 | 41.1 | 0.567 | 0.0440 | 25.7 |
| 7 | 2.15 | 41.0 | 0.538 | 0.0355 | 25.9 |
| 8 | 2.26 | 41.0 | 0.423 | 0.0379 | 15.7 |
| 9 | 2.37 | 40.9 | 0.502 | 0.0380 | 18.8 |
| 10 | 2.48 | 40.9 | 0.489 | 0.0407 | 17.3 |
| 11 | 2.56 | 40.9 | 0.515 | 0.0388 | 21.4 |
| 12 | 2.67 | 40.8 | 0.448 | 0.0414 | 14.5 |
| 13 | 2.76 | 40.8 | 0.407 | 0.0402 | 11.8 |
| 14 | 2.85 | 40.7 | 0.384 | 0.0446 | 8.7 |
| 15 | 2.94 | 40.7 | 0.338 | 0.0484 | 7.3 |
| 16 | 3.04 | 40.6 | 0.327 | 0.0548 | 6.6 |
| 17 | 3.13 | 40.6 | 0.367 | 0.0591 | 5.8 |
| 18 | 3.21 | 40.5 | 0.329 | 0.0619 | 5.4 |
| 19 | 3.34 | 40.5 | 0.414 | 0.0606 | 7.4 |
| 20 | 3.45 | 40.4 | 0.475 | 0.0634 | 11.5 |
| 21 | 3.58 | 40.3 | 0.477 | 0.0838 | 7.3 |
| 22 | 3.74 | 40.2 | 0.520 | 0.0713 | 9.6 |
| 23 | 3.99 | 40.1 | 0.530 | 0.0908 | 8.2 |
| 24 | 4.20 | 39.9 | 0.673 | 0.0736 | 16.7 |
| 25 | 4.48 | 39.7 | 0.361 | 0.0835 | 4.3 |
| 26 | 4.63 | 39.6 | 0.353 | 0.0762 | 5.1 |
| 27 | 4.89 | 39.4 | 0.419 | 0.0719 | 6.5 |
| 28 | 5.26 | 39.1 | 0.210 | 0.0976 | 1.2 |
| 29 | 5.65 | 38.7 | 0.335 | 0.0569 | 5.6 |
| 30 | 5.95 | 38.4 | 0.190 | 0.1238 | 0.7 |
| 31 | 8.89 | 35.1 | 0.469 | 1.2847 | 0.4 |
| 32 | 9.84 | 33.8 | 1.149 | 1.2855 | 2.2 |
| 33 | 10.78 | 32.5 | 0.536 | 1.5655 | 0.4 |
| 34 | 11.40 | 31.6 | 0.632 | 1.3527 | 0.6 |
| 35 | 11.89 | 30.9 | 0.558 | 1.3413 | 0.5 |
| 36 | 12.66 | 29.8 | 0.748 | 1.6301 | 0.8 |
| 37 | 13.62 | 28.3 | 0.702 | 1.8671 | 0.5 |
| 38 | 14.12 | 27.5 | 0.610 | 1.4965 | 0.5 |
| 39 | 14.40 | 27.1 | 0.515 | 1.2903 | 0.4 |
| 40 | 14.61 | 26.8 | 0.517 | 1.1820 | 0.4 |
| 41 | 15.07 | 26.1 | 0.798 | 1.3268 | 0.9 |
| 42 | 15.43 | 25.5 | 0.813 | 1.3786 | 0.8 |
| 43 | 15.70 | 25.1 | 0.838 | 1.6564 | 0.7 |
| 44 | 16.26 | 24.3 | 0.598 | 1.7912 | 0.3 |
| 45 | 16.77 | 23.5 | 0.622 | 1.8977 | 0.3 |
| 46 | 17.18 | 22.9 | 0.478 | 1.7210 | 0.2 |
| 47 | 17.50 | 22.4 | 0.427 | 1.5315 | 0.2 |
| 48 | 18.17 | 21.4 | 0.795 | 1.5457 | 1.0 |
| 49 | 18.57 | 20.8 | 0.848 | 1.4191 | 0.7 |
| 50 | 19.06 | 20.1 | 1.014 | 1.4727 | 1.0 |
| 51 | 19.31 | 19.8 | 0.712 | 1.4949 | 0.4 |
| 52 | 19.78 | 19.1 | 0.640 | 1.3924 | 0.5 |
| 53 | 20.31 | 18.4 | 0.939 | 1.5055 | 0.7 |
| 54 | 20.83 | 17.7 | 0.418 | 1.5800 | 0.1 |
| 55 | 21.32 | 17.0 | 0.624 | 1.4205 | 0.3 |
| 56 | 21.85 | 16.3 | 0.425 | 1.3456 | 0.1 |
| 57 | 22.18 | 15.9 | 0.296 | 1.3818 | 0.1 |
| 58 | 22.44 | 15.6 | 0.374 | 1.3505 | 0.1 |
| 59 | 22.64 | 15.3 | 0.307 | 1.0877 | 0.1 |
| 60 | 23.12 | 14.8 | 0.352 | 1.3909 | 0.1 |
| 61 | 23.44 | 14.4 | 0.588 | 1.6572 | 0.2 |
| 62 | 23.71 | 14.1 | 0.517 | 1.5249 | 0.2 |
| 63 | 23.90 | 13.8 | 0.556 | 1.6682 | 0.2 |
| 64 | 24.24 | 13.4 | 0.734 | 1.4616 | 0.3 |
| 65 | 24.45 | 13.2 | 0.389 | 1.3575 | 0.1 |
| 66 | 24.66 | 13.0 | 0.401 | 1.2573 | 0.1 |
| 67 | 24.93 | 12.7 | 0.293 | 1.5770 | 0.0 |
| 68 | 25.20 | 12.4 | 0.816 | 1.4906 | 0.4 |
| 69 | 25.62 | 11.9 | 0.354 | 1.5289 | 0.1 |
| 70 | 25.90 | 11.7 | 0.695 | 1.7923 | 0.2 |
| 71 | 26.44 | 11.1 | 0.333 | 1.9181 | 0.0 |
| 72 | 26.63 | 10.9 | 0.400 | 2.2912 | 0.1 |
| 73 | 26.82 | 10.7 | 0.381 | 2.1080 | 0.1 |
| 74 | 27.06 | 10.5 | 0.400 | 1.8677 | 0.1 |
| 75 | 27.25 | 10.3 | 0.355 | 1.6429 | 0.1 |
| 76 | 27.68 | 9.9 | 0.269 | 1.9161 | 0.0 |
| 77 | 27.87 | 9.8 | 0.390 | 1.7115 | 0.1 |
| 78 | 28.16 | 9.5 | 0.209 | 1.9705 | 0.0 |
| 79 | 28.36 | 9.3 | 0.291 | 2.0817 | 0.0 |
| 80 | 28.54 | 9.2 | 0.247 | 2.6050 | 0.0 |
| 81 | 29.03 | 8.8 | 0.229 | 2.6271 | 0.0 |
| 82 | 29.27 | 8.6 | 0.114 | 2.5028 | 0.0 |
| 83 | 29.52 | 8.4 | 0.116 | 2.5823 | 0.0 |
| 84 | 30.02 | 8.0 | 0.285 | 2.5363 | 0.0 |
| 85 | 30.43 | 7.7 | 0.394 | 2.5681 | 0.0 |
| 86 | 30.92 | 7.3 | 0.378 | 1.6651 | 0.0 |
| 87 | 31.22 | 7.1 | 0.091 | the rule fails | 0.0 |
| 88 | 31.70 | 6.8 | 0.782 | 2.3322 | 0.1 |
| 89 | 32.32 | 6.4 | 0.840 | 3.4232 | 0.2 |
| 90 | 32.62 | 6.2 | 0.355 | 2.6607 | 0.0 |
| 91 | 33.22 | 5.8 | 0.300 | 2.3925 | 0.0 |
| 92 | 33.50 | 5.7 | 0.287 | 2.3941 | 0.0 |
| 93 | 34.00 | 5.4 | 0.762 | 4.1589 | 0.0 |
| 94 | 34.61 | 5.0 | 0.406 | 3.1993 | 0.0 |
| 95 | 36.73 | 4.0 | 0.068 | the rule fails | 0.0 |
| 96 | 37.49 | 3.7 | 0.195 | 3.6413 | 0.0 |
| 97 | 38.28 | 3.4 | 0.855 | 5.3419 | 0.0 |
| 98 | 38.77 | 3.2 | 0.209 | 3.1061 | 0.0 |
| 99 | 39.07 | 3.1 | 0.498 | 7.4813 | 0.0 |
| 100 | 39.65 | 2.9 | 0.379 | 8.4313 | 0.0 |
| 101 | 40.03 | 2.8 | 0.223 | 7.9691 | 0.0 |
| 102 | 40.57 | 2.7 | 0.890 | 5.6621 | 0.1 |
| 103 | 41.67 | 2.4 | 0.194 | 6.5091 | 0.0 |
| 104 | 42.11 | 2.2 | 0.440 | 4.8734 | 0.0 |
| 105 | 42.76 | 2.1 | 0.514 | 4.4172 | 0.0 |
| 106 | 42.91 | 2.0 | 0.389 | 5.2853 | 0.0 |
| 107 | 43.37 | 1.9 | 0.140 | 5.8330 | 0.0 |
| 108 | 44.30 | 1.7 | 0.031 | the rule fails | 0.0 |
| 109 | 44.67 | 1.7 | 0.257 | 5.6893 | 0.0 |
| 110 | 44.80 | 1.6 | 0.301 | 5.8143 | 0.0 |
| 111 | 45.43 | 1.5 | 0.178 | 5.2690 | 0.0 |
| 112 | 45.66 | 1.5 | 0.137 | 5.1658 | 0.0 |
| 113 | 45.74 | 1.5 | 0.142 | 3.9840 | 0.0 |
| 114 | 46.91 | 1.3 | 0.083 | 6.1858 | 0.0 |
| 115 | 50.57 | 0.8 | 0.143 | 5.0658 | 0.0 |
| 116 | 52.22 | 0.7 | 0.148 | 3.7480 | 0.0 |
| 117 | 53.43 | 0.6 | 0.212 | the rule fails | 0.0 |
| 118 | 54.92 | 0.5 | 0.028 | the rule fails | 0.0 |
| 119 | 55.04 | 0.5 | 0.029 | the rule fails | 0.0 |
| 120 | 56.09 | 0.4 | 0.084 | 5.5749 | 0.0 |
| 121 | 59.19 | 0.3 | 0.093 | 8.6813 | 0.0 |
| 122 | 59.31 | 0.3 | 0.162 | 3.1210 | 0.0 |
| 123 | 59.44 | 0.3 | 0.074 | 5.3221 | 0.0 |
| 124 | 59.56 | 0.3 | 0.059 | the rule fails | 0.0 |
| 125 | 60.17 | 0.3 | 0.069 | the rule fails | 0.0 |
| 126 | 60.30 | 0.2 | 0.098 | the rule fails | 0.0 |
| 127 | 60.52 | 0.2 | 0.053 | the rule fails | 0.0 |
| 128 | 60.71 | 0.2 | 0.119 | the rule fails | 0.0 |
| 129 | 60.82 | 0.2 | 0.154 | 1.4050 | 0.0 |
| 130 | 61.00 | 0.2 | 0.120 | 1.4741 | 0.0 |
| 131 | 61.15 | 0.2 | 0.104 | the rule fails | 0.0 |
| 132 | 61.57 | 0.2 | 0.077 | the rule fails | 0.0 |
| 133 | 61.86 | 0.2 | 0.044 | the rule fails | 0.0 |
| 134 | 61.97 | 0.2 | 0.056 | the rule fails | 0.0 |
| 135 | 62.54 | 0.2 | 0.115 | the rule fails | 0.0 |
| 136 | 62.69 | 0.2 | 0.092 | the rule fails | 0.0 |
| 137 | 62.96 | 0.2 | 0.093 | the rule fails | 0.0 |
| 138 | 64.79 | 0.1 | 0.030 | the rule fails | 0.0 |

The heat capacity comes to 2.30 MJ/(m³ K), and the last column to 0.821 W/(m K). The mean mode moves at 0.52 km/s and has a width of 0.91 THz, against a mean spacing between branches of 64.81/138 = 0.47 THz. Weighted by the particle conductivity, the median speed is 1.62 km/s, the median lifetime 5.9 ps and the median mean free path 9.7 nm.

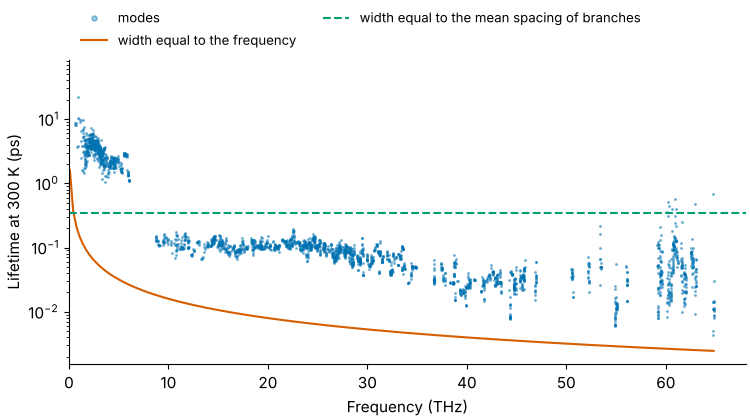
The lifetimes at 300 K of 2,500 modes of S24, picked at random from the mesh's distinct wave vectors. Modes below the dashed line overlap their neighbours, as do some above it where branches crowd. Below the solid line a mode would hardly oscillate, and none of those drawn lies there. The short lifetimes in flat branches from 31.2 THz up are probably artefacts of the rule for isotopes, which fails there.

#### The conductivity

Conductivities are in W/(m K). x, y and z are the Cartesian axes in which the conventional cell's unit vectors are a = (1.000, −0.001, 0.004), b = (−0.270, 0.963, 0.000), c = (−0.021, −0.272, 0.962).

| T (K) | xx | yy | zz | yz | xz | xy | Mean as particles | Mean between branches | Mean in total | Width ÷ frequency, capped at 100%, mean by heat capacity |
| --- | --- | --- | --- | --- | --- | --- | --- | --- | --- | --- |
| 50 | 9.428 | 6.952 | 4.205 | 0.258 | 0.343 | −0.394 | 6.825 | 0.037 | 6.862 | 0.2% |
| 100 | 4.376 | 3.064 | 1.937 | 0.082 | 0.143 | −0.159 | 3.032 | 0.093 | 3.126 | 0.7% |
| 150 | 2.842 | 2.000 | 1.299 | 0.041 | 0.089 | −0.097 | 1.885 | 0.162 | 2.047 | 1.5% |
| 200 | 2.156 | 1.543 | 1.042 | 0.026 | 0.065 | −0.069 | 1.334 | 0.246 | 1.580 | 2.6% |
| 300 | 1.625 | 1.207 | 0.897 | 0.015 | 0.044 | −0.043 | 0.821 | 0.422 | 1.243 | 5.3% |
| 400 | 1.454 | 1.119 | 0.909 | 0.010 | 0.033 | −0.032 | 0.587 | 0.574 | 1.161 | 8.0% |
| 500 | 1.389 | 1.098 | 0.959 | 0.003 | 0.027 | −0.027 | 0.455 | 0.694 | 1.149 | 10.5% |
| 600 | 1.361 | 1.098 | 1.014 | −0.004 | 0.023 | −0.023 | 0.371 | 0.786 | 1.158 | 12.8% |
| 750 | 1.343 | 1.104 | 1.086 | −0.016 | 0.018 | −0.019 | 0.291 | 0.886 | 1.178 | 16.2% |
| 900 | 1.334 | 1.110 | 1.142 | −0.027 | 0.016 | −0.016 | 0.240 | 0.955 | 1.195 | 19.3% |

At 300 K the principal values are 0.894, 1.20 and 1.63, and the terms between branches give 34% of the mean. From 300 to 600 K the mean goes as T to the power −0.10, where particles with a classical heat capacity would give −1. The value at 50 K hangs on few modes, and is the least sure.

With the heat capacity C, the mean conductivity gives the diffusivity κ/C, which sets how fast a change of temperature spreads, and the effusivity √(κC), which sets how much heat a surface takes up.

| T (K) | κ (W/(m K)) | C (MJ/(m³ K)) | Diffusivity (mm²/s) | Effusivity (W √s/(m² K)) |
| --- | --- | --- | --- | --- |
| 100 | 3.13 | 1.07 | 2.92 | 1830 |
| 300 | 1.24 | 2.30 | 0.540 | 1690 |
| 600 | 1.16 | 3.78 | 0.306 | 2090 |

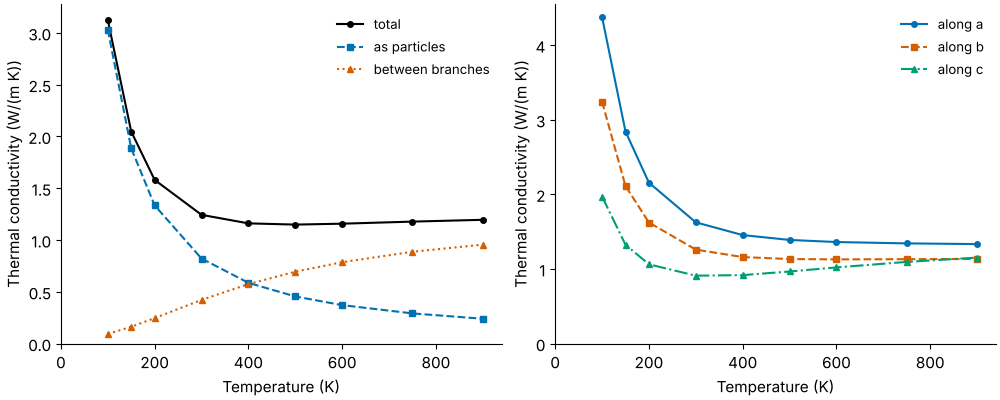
The lattice's thermal conductivity of S24, from the first run (on a mesh, with Lorentzian lines), as the mean over directions with its two parts (left), and in total along the conventional cell's axes (right).

#### Which phonons carry it

| Frequency (THz) | Particle conductivity at 300 K (mW/(m K)) |
| --- | --- |
| 0.00 to 3.24 | 717.3 |
| 3.24 to 6.48 | 85.6 |
| 6.48 to 9.72 | 0.9 |
| 9.72 to 12.96 | 3.9 |
| 12.96 to 16.20 | 4.2 |
| 16.20 to 19.44 | 4.0 |
| 19.44 to 22.68 | 2.1 |
| 22.68 to 25.93 | 1.8 |
| 25.93 to 29.17 | 0.5 |
| 29.17 to 32.41 | 0.4 |
| 32.41 to 35.65 | 0.1 |
| 35.65 to 38.89 | 0.0 |
| 38.89 to 42.13 | 0.1 |
| 42.13 to 45.37 | 0.0 |
| 45.37 to 48.61 | 0.0 |
| 48.61 to 51.85 | 0.0 |
| 51.85 to 55.09 | 0.0 |
| 55.09 to 58.33 | 0.0 |
| 58.33 to 61.57 | 0.0 |
| 61.57 to 64.81 | 0.0 |

| Mean free path up to (nm) | Share of the particle conductivity |
| --- | --- |
| 0.060 | 0.3% |
| 0.12 | 1.2% |
| 0.24 | 2.1% |
| 0.48 | 2.6% |
| 0.96 | 5.2% |
| 1.9 | 16.6% |
| 3.9 | 33.7% |
| 7.7 | 45.8% |
| 15 | 61.9% |
| 31 | 85.0% |

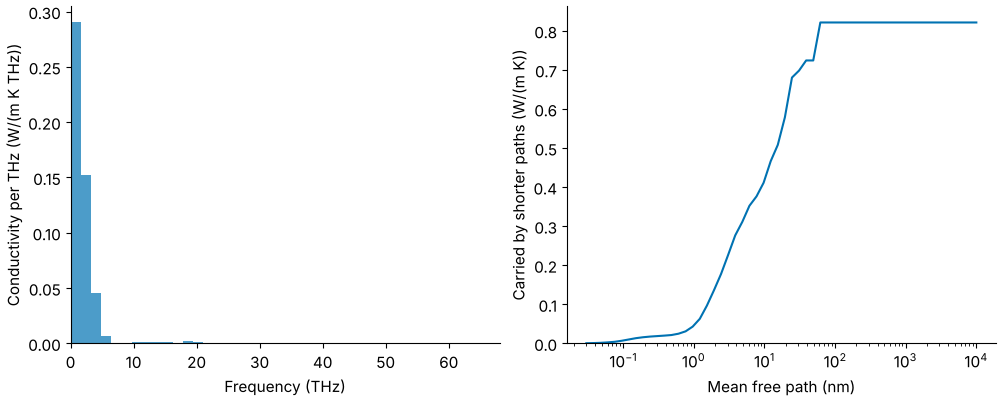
Which phonons of S24 carry the particle part of the conductivity at 300 K, by frequency (left) and accumulated over mean free path (right). Half of it comes from under 1.4 THz, and half from paths shorter than 9.7 nm.

Walls a distance L apart add a rate of about v/L to each mode. This is the mean conductivity with them, taking the terms between branches as unchanged, beside that of an isotopically pure crystal.

| T (K) | Large crystal | L = 10 nm | L = 30 nm | L = 100 nm | L = 1,000 nm | No isotopes |
| --- | --- | --- | --- | --- | --- | --- |
| 100 | 3.13 | 0.917 | 1.50 | 2.18 | 2.95 | 3.13 |
| 300 | 1.24 | 0.866 | 1.02 | 1.15 | 1.23 | 1.24 |
| 600 | 1.16 | 1.04 | 1.10 | 1.14 | 1.16 | 1.16 |

#### Convergence

At 300 K, as means over directions in W/(m K):

| Run | Wave vectors | Range of the constants (Å) | As particles | Between branches | Total |
| --- | --- | --- | --- | --- | --- |
| Main | 84 | 4.49 | 0.821 | 0.422 | 1.243 |
| Coarser mesh | 45 | 4.49 | 0.730 | 0.417 | 1.147 |
| Coarser mesh and shorter range | 45 | 3.68 | 0.722 | 0.428 | 1.150 |

The bar below also uses the test against r²SCAN+rVV10 that was made for the thermal expansion, in which the potential's harmonic forces were 1.01 times DFT's, and its anharmonic ones 1.00 times.

The runs' differences give an error bar on the mean at 300 K. Where the finer mesh gives more, what a mesh misses is taken to go as its spacing. The particle part goes as the harmonic constants to the power 3.5, over the square of the cubic ones, and the coherence roughly as the root of the harmonic ones. Scaling each set to match DFT's forces gives the last two rows.

| Source | Arithmetic | Change (W/(m K)) |
| --- | --- | --- |
| Mesh, carried on to an endless one | (1.243 − 1.147)/(∛(84/45) − 1) | 0.415 |
| Range of the constants | 1.150 − 1.147 | 0.003 |
| The potential against DFT, in the particle part | 0.821 × (1.00²/1.01^3.5 − 1) | −0.028 |
| The potential against DFT, in the coherence | 0.422 × (1/√1.01 − 1) | −0.002 |

The root of the sum of their squares is 0.416 W/(m K).

A finite mesh misses the longest sound waves, and relaxation times treat collisions that keep the crystal momentum as if they resisted the flow. Both tend to make the value too low, and leaving out four-phonon scattering and defects makes it too high.

### The polymorph's values

At 300 K the mean is 1.2 ± 0.4 W/(m K). That bar is the mean's alone, and covers the mesh and the range of the third-order constants, and the potential's difference from DFT. It doesn't cover the harmonic supercell's size, four-phonon scattering, the shift of frequencies with temperature or defects, which may matter more.

At 300 K S24 conducts 1.63, 1.26 and 0.910 W/(m K) along its conventional axes a, b and c. Half of its particle part comes from mean free paths under 9.7 nm, and grains of 30 nm would bring the mean down to 1.02 W/(m K).

In S24 41% of the rms force at 300 K isn't harmonic, so its values at that temperature and above are rough. For Ho in S24 45% of the rms force isn't harmonic at 100 K, so that element's motion is rough from there. No separate long-range electric term is added to the phonons, so the splitting of longitudinal from transverse optical modes is missing at Γ and rough near it. The values are for a perfect crystal, and assume that the phase survives at each temperature.



## Inelastic neutron scattering of polymorph S24

The phonons here are calculated in the learned interatomic potential that was used for the structure search.

A neutron that creates a phonon loses that phonon's energy, so the scattering at each momentum transfer Q maps the spectrum. For one mode of angular frequency ω and eigenvector e, the strength is |Σ b·exp(−Q·U·Q/2)·(Q·e)/√m|²·(n + 1)·ħ/(2ω). Σ runs over the primitive cell's N atoms, b is the natural element's coherent scattering length in pymatgen's table, U the atom's mean square displacement, m its mass and n the mode's occupation. The dynamical matrix is taken at Q with the atoms' positions in its phases, so e already holds the phase factor through which the atoms interfere. S(Q, E) is the sum of the strengths in an energy bin, averaged over the directions of Q, and divided by N and by the bin's width. Modes under 0.1 THz are left out.

### Polymorph S24

The phonons are the learned potential's, from a supercell of 690 atoms. In each of 40 shells of Q, 0.25 1/Å thick, 100 vectors were drawn at random. The table gives S(Q, E) in thousandths of fm² per meV and atom, averaged over ranges of Q in 1/Å. Empty rows are skipped. Below the optical modes the scattering comes from few of the vectors, and is the least sure. Warming fills the low modes, but its thermal factor also weakens every one-phonon line, so the warm spectrum can lie under the cold one at high energies.

| Energy (meV) | 20 K, Q 0 to 2 | 20 K, Q 2 to 4 | 20 K, Q 4 to 6 | 20 K, Q 6 to 8 | 20 K, Q 8 to 10 | 300 K, Q 2 to 10 |
| --- | --- | --- | --- | --- | --- | --- |
| 0.0 to 2.6 | 0.1 | 4.5 | 4.1 | 12.8 | 22.1 | 80.3 |
| 2.6 to 5.2 | 0.4 | 5.7 | 17.9 | 29.6 | 35.8 | 105.1 |
| 5.2 to 7.7 | 2.1 | 19.4 | 44.1 | 78.3 | 113.0 | 191.4 |
| 7.7 to 10.3 | 2.7 | 19.6 | 45.1 | 87.8 | 113.2 | 158.5 |
| 10.3 to 12.9 | 2.4 | 20.8 | 44.3 | 84.4 | 116.6 | 132.1 |
| 12.9 to 15.5 | 1.4 | 14.4 | 28.4 | 54.1 | 78.4 | 78.0 |
| 15.5 to 18.1 | 0.6 | 7.0 | 12.4 | 23.8 | 32.3 | 31.0 |
| 18.1 to 20.6 | 0.8 | 7.1 | 13.6 | 25.1 | 35.3 | 30.5 |
| 20.6 to 23.2 | 0.3 | 3.4 | 6.3 | 11.3 | 16.0 | 12.7 |
| 23.2 to 25.8 | 0.3 | 2.7 | 5.6 | 10.3 | 13.2 | 10.1 |
| 33.6 to 36.1 | 0.0 | 1.7 | 1.5 | 2.5 | 1.6 | 1.4 |
| 36.1 to 38.7 | 0.4 | 15.1 | 21.0 | 28.3 | 20.3 | 15.9 |
| 38.7 to 41.3 | 0.3 | 9.7 | 14.4 | 20.3 | 14.9 | 11.2 |
| 41.3 to 43.9 | 0.2 | 5.3 | 8.3 | 10.9 | 7.3 | 6.0 |
| 43.9 to 46.5 | 0.5 | 15.0 | 21.0 | 29.3 | 21.7 | 16.7 |
| 46.5 to 49.0 | 0.4 | 15.9 | 23.5 | 34.2 | 23.9 | 19.3 |
| 49.0 to 51.6 | 0.4 | 15.6 | 21.7 | 27.8 | 20.6 | 17.0 |
| 51.6 to 54.2 | 0.3 | 7.5 | 10.2 | 12.9 | 11.4 | 7.9 |
| 54.2 to 56.8 | 0.4 | 9.4 | 11.6 | 16.4 | 12.4 | 9.8 |
| 56.8 to 59.4 | 1.0 | 17.8 | 26.3 | 34.2 | 25.9 | 19.7 |
| 59.4 to 61.9 | 1.3 | 22.2 | 32.7 | 43.3 | 33.2 | 25.2 |
| 61.9 to 64.5 | 1.1 | 17.9 | 29.7 | 38.1 | 28.9 | 22.4 |
| 64.5 to 67.1 | 0.8 | 13.5 | 21.7 | 28.3 | 22.0 | 16.8 |
| 67.1 to 69.7 | 0.6 | 10.8 | 17.9 | 23.4 | 18.7 | 13.9 |
| 69.7 to 72.3 | 1.1 | 14.9 | 24.0 | 31.8 | 24.3 | 18.3 |
| 72.3 to 74.8 | 0.7 | 8.9 | 17.0 | 20.0 | 16.6 | 11.9 |
| 74.8 to 77.4 | 0.8 | 11.2 | 20.5 | 26.6 | 20.9 | 15.0 |
| 77.4 to 80.0 | 1.1 | 12.2 | 23.4 | 29.6 | 22.5 | 16.9 |
| 80.0 to 82.6 | 1.0 | 10.7 | 20.1 | 25.1 | 20.5 | 14.6 |
| 82.6 to 85.2 | 0.8 | 6.7 | 13.1 | 13.1 | 11.3 | 8.4 |
| 85.2 to 87.7 | 1.7 | 11.2 | 22.1 | 23.8 | 19.7 | 14.6 |
| 87.7 to 90.3 | 1.0 | 7.1 | 14.3 | 18.6 | 14.0 | 10.3 |
| 90.3 to 92.9 | 1.6 | 14.5 | 26.5 | 32.6 | 27.4 | 18.9 |
| 92.9 to 95.5 | 1.5 | 11.9 | 21.7 | 25.7 | 20.9 | 15.4 |
| 95.5 to 98.1 | 2.3 | 13.4 | 26.4 | 30.8 | 27.4 | 18.4 |
| 98.1 to 100.7 | 2.8 | 13.6 | 28.4 | 33.6 | 28.5 | 19.7 |
| 100.7 to 103.2 | 3.6 | 15.8 | 33.8 | 38.2 | 33.6 | 23.0 |
| 103.2 to 105.8 | 2.3 | 8.4 | 18.2 | 20.7 | 18.0 | 12.1 |
| 105.8 to 108.4 | 2.4 | 9.1 | 18.4 | 21.8 | 18.8 | 12.8 |
| 108.4 to 111.0 | 3.0 | 14.5 | 30.1 | 33.3 | 30.0 | 19.8 |
| 111.0 to 113.6 | 2.8 | 12.2 | 26.3 | 27.3 | 25.4 | 17.1 |
| 113.6 to 116.1 | 2.3 | 10.3 | 21.9 | 24.1 | 22.6 | 14.8 |
| 116.1 to 118.7 | 4.2 | 14.5 | 31.8 | 38.2 | 33.2 | 21.8 |
| 118.7 to 121.3 | 2.5 | 9.5 | 21.5 | 22.7 | 21.4 | 13.5 |
| 121.3 to 123.9 | 1.9 | 6.2 | 14.9 | 15.9 | 14.8 | 9.4 |
| 123.9 to 126.5 | 1.7 | 7.1 | 15.2 | 17.5 | 15.5 | 10.4 |
| 126.5 to 129.0 | 1.7 | 5.0 | 11.4 | 11.1 | 11.1 | 6.9 |
| 129.0 to 131.6 | 2.2 | 6.9 | 15.4 | 16.5 | 15.3 | 10.0 |
| 131.6 to 134.2 | 1.5 | 6.2 | 13.8 | 17.3 | 16.8 | 10.7 |
| 134.2 to 136.8 | 1.0 | 4.6 | 9.6 | 11.2 | 11.9 | 7.6 |
| 136.8 to 139.4 | 2.3 | 10.0 | 20.8 | 25.5 | 25.3 | 15.2 |
| 139.4 to 141.9 | 0.6 | 2.0 | 4.9 | 5.9 | 5.1 | 3.5 |
| 141.9 to 144.5 | 1.1 | 5.4 | 10.6 | 15.0 | 14.2 | 9.2 |
| 149.7 to 152.3 | 0.7 | 3.7 | 8.8 | 11.8 | 11.2 | 7.1 |
| 152.3 to 154.9 | 0.3 | 1.3 | 3.3 | 3.5 | 4.0 | 2.4 |
| 154.9 to 157.4 | 0.6 | 4.4 | 8.4 | 10.5 | 10.0 | 6.7 |
| 157.4 to 160.0 | 0.5 | 3.8 | 7.7 | 10.6 | 9.9 | 6.4 |
| 160.0 to 162.6 | 1.4 | 6.3 | 14.7 | 18.5 | 18.5 | 11.5 |
| 162.6 to 165.2 | 0.6 | 6.1 | 10.6 | 16.1 | 16.2 | 10.0 |
| 165.2 to 167.8 | 1.2 | 4.8 | 10.2 | 13.5 | 14.4 | 8.7 |
| 167.8 to 170.3 | 0.2 | 0.7 | 1.7 | 2.0 | 2.1 | 1.3 |
| 170.3 to 172.9 | 0.8 | 4.3 | 9.8 | 13.0 | 13.3 | 8.2 |
| 172.9 to 175.5 | 0.9 | 3.4 | 7.6 | 10.2 | 10.9 | 6.6 |
| 175.5 to 178.1 | 1.3 | 6.0 | 14.5 | 17.5 | 18.5 | 11.7 |
| 178.1 to 180.7 | 0.7 | 4.2 | 9.4 | 12.3 | 13.1 | 8.1 |
| 180.7 to 183.2 | 0.6 | 3.1 | 6.3 | 8.0 | 9.5 | 5.4 |
| 183.2 to 185.8 | 1.2 | 6.6 | 14.7 | 18.5 | 20.1 | 12.3 |
| 185.8 to 188.4 | 0.4 | 4.3 | 8.3 | 11.9 | 11.9 | 7.6 |
| 188.4 to 191.0 | 1.4 | 6.5 | 15.1 | 19.2 | 19.7 | 12.5 |
| 193.6 to 196.1 | 0.7 | 3.0 | 7.2 | 9.3 | 10.1 | 6.1 |
| 206.5 to 209.0 | 0.2 | 1.0 | 2.5 | 3.1 | 3.4 | 2.0 |
| 209.0 to 211.6 | 0.2 | 2.1 | 4.1 | 6.4 | 5.6 | 3.6 |
| 214.2 to 216.8 | 0.7 | 2.9 | 6.4 | 8.1 | 8.5 | 5.2 |
| 219.4 to 222.0 | 0.4 | 2.6 | 5.9 | 7.9 | 8.3 | 4.5 |
| 224.5 to 227.1 | 0.1 | 1.0 | 2.0 | 2.9 | 3.0 | 1.5 |
| 227.1 to 229.7 | 0.6 | 4.4 | 9.8 | 12.9 | 14.2 | 7.4 |
| 229.7 to 232.3 | 0.4 | 2.9 | 5.7 | 7.6 | 7.7 | 4.5 |
| 242.6 to 245.2 | 0.5 | 3.7 | 8.0 | 10.8 | 10.5 | 6.0 |
| 245.2 to 247.8 | 1.0 | 6.6 | 14.2 | 18.8 | 19.9 | 10.7 |
| 247.8 to 250.3 | 1.0 | 7.9 | 15.3 | 21.0 | 22.9 | 12.5 |
| 250.3 to 252.9 | 1.4 | 9.0 | 19.1 | 26.7 | 27.6 | 15.8 |
| 252.9 to 255.5 | 0.6 | 3.9 | 7.8 | 10.7 | 10.6 | 6.2 |
| 255.5 to 258.1 | 0.9 | 5.1 | 10.0 | 14.7 | 14.5 | 7.7 |
| 258.1 to 260.7 | 1.8 | 6.9 | 16.7 | 19.8 | 22.5 | 12.5 |
| 260.7 to 263.2 | 0.0 | 0.0 | 0.0 | 0.0 | 0.0 | 0.0 |
| 265.8 to 268.4 | 0.6 | 2.3 | 5.4 | 7.0 | 7.6 | 4.1 |

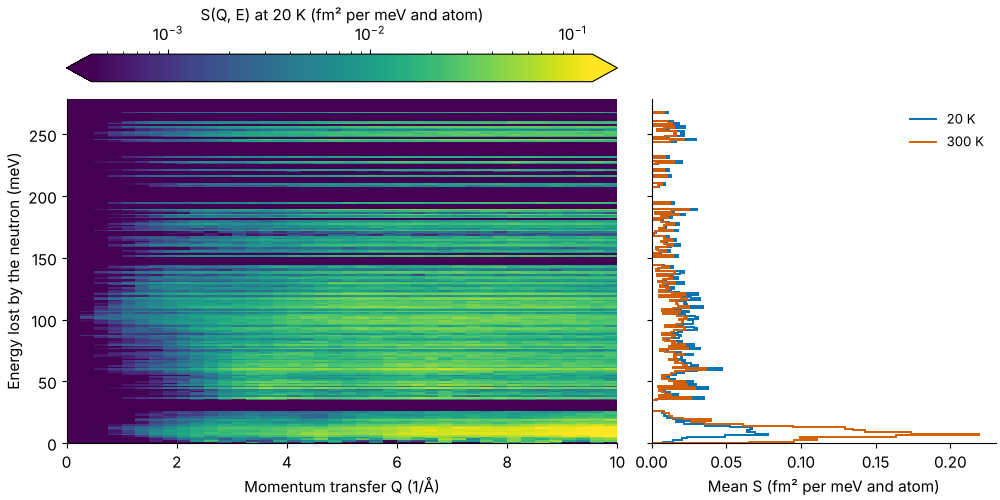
The coherent one-phonon scattering by a powder of S24 at 20 K (left, on a logarithmic scale), and its mean over Q from 2 to 10 1/Å at two temperatures (right). The speckle comes from sampling 100 vectors in each shell of Q.

These are the peaks of the mean spectrum at 20 K. A peak is a bin, 1.29 meV wide, that stands over three combined standard errors above the dip between it and any higher one. The search starts after the first bin that lies wholly above 0.1 THz, and at most the ten highest are listed.

| Energy (meV) | THz | S (fm² per meV and atom) | Standard error of S over ten batches of directions |
| --- | --- | --- | --- |
| 7.1 | 1.72 | 0.0779 | ±0.0018 |
| 36.8 | 8.89 | 0.0353 | ±0.0005 |
| 44.5 | 10.76 | 0.0379 | ±0.0008 |
| 60.0 | 14.51 | 0.0472 | ±0.0006 |
| 62.6 | 15.13 | 0.0308 | ±0.0005 |
| 76.8 | 18.57 | 0.0324 | ±0.0006 |
| 101.3 | 24.49 | 0.0314 | ±0.0006 |
| 110.3 | 26.68 | 0.0343 | ±0.0007 |
| 116.8 | 28.24 | 0.0324 | ±0.0005 |
| 120.7 | 29.17 | 0.0308 | ±0.0003 |

### Limits

As a test, six supercells were drawn from the harmonic phonons' own distribution of displacements, with zero-point motion. This is the rms force that the harmonic constants miss in them, as a share of the whole, at the first of 100, 300 and 600 K where it passes 40%. A large share need not shift an element's mean frequency much.

| T (K) | All atoms of S24 | H | Ho | Re |
| --- | --- | --- | --- | --- |
| 100 | 37% | 36% | 45% | 39% |
| 300 | 41% | 39% | 56% | 41% |

The bars cover the sampling alone. Incoherent scattering, absorption, scattering by several phonons and the modes' widths are left out, as is which Q and E an instrument can reach. In S24 41% of the rms force at 300 K isn't harmonic, so its values at that temperature and above are rough. For Ho in S24 45% of the rms force isn't harmonic at 100 K, so that element's motion is rough from there. No separate long-range electric term is added to the phonons, so the splitting of longitudinal from transverse optical modes is missing at Γ and rough near it. Ordinary hydrogen scatters mostly incoherently, so a measured spectrum would follow its own motion instead.

## Powder patterns and thermal motion of polymorph S24

DFT here is VASP in r²SCAN+rVV10.

The phonons here are calculated in the learned interatomic potential that was used for the structure search.

A powder pattern is how a laboratory would recognise the phase. The lines' places follow from the cell by Bragg's law, λ = 2d sin θ, and their strengths from the structure factor F = Σ f·exp(−2π² g·U·g)·exp(2πi g·r), summed over the atoms. Here g is the reciprocal vector of length 1/d, r an atom's place, U its tensor of mean square displacements, and f its scattering strength. For X-rays f starts at the atomic number and falls with sin θ/λ, and for neutrons it's a fixed length, which doesn't grow with the atomic number. Both come from standard tables for neutral, natural atoms. The wavelength is set to λ = 1.5406 Å (copper Kα₁) throughout.

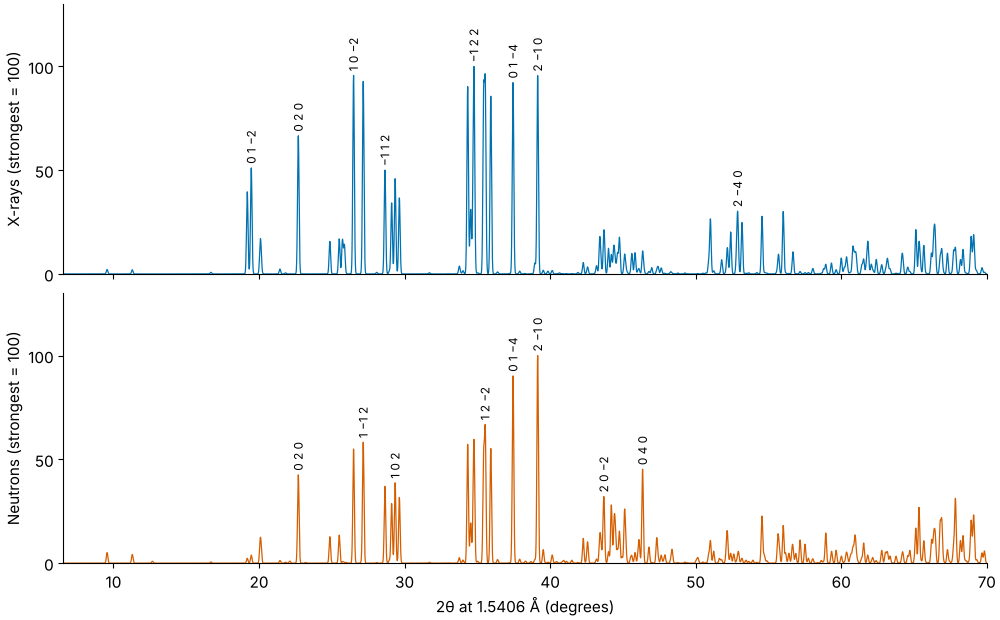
The calculated powder pattern of S24, for X-rays (top) and neutrons (bottom). Lines are given a full width of 0.12°, and some strong peaks are labelled, in the conventional cell of S24, by the reflection that adds the most at their top.

### Polymorph S24

DFT's static cell, in P1, has a = 4.565, b = 8.367 and c = 9.504 Å, with α = 104.7°, β = 91.5° and γ = 105.7°. The thermal strain comes from the learned potential's phonons in twelve strained cells. To first order it is the elastic compliance times Σ E·γ/V, where E is a mode's energy with its zero-point part, γ its Grüneisen tensor and V the volume. At 300 K that gives 0.78%, 0.98% and 1.05% along a, b and c. The cell then has a = 4.601, b = 8.449 and c = 9.604 Å, with α = 104.7°, β = 91.4° and γ = 105.7°, which is 2.9% larger in volume. The fractional coordinates are left as DFT's.

#### Thermal motion

An atom of mass m has U = Σ E·e·e*/(m·ω²), averaged over the mesh's wave vectors and summed over the branches, where E is a mode's energy with its zero-point part and e the atom's part of its eigenvector. These come from the learned potential's harmonic phonons, on a mesh of 12×6×6. A finite mesh misses a little of the longest waves' motion. At 300 K the distinct sites have the following, in Å², with B = 8π²U for the mean.

| Element and Wyckoff letter | x | y | z | Least U | Middle | Greatest | Mean U | B |
| --- | --- | --- | --- | --- | --- | --- | --- | --- |
| H a | 0.4829 | 0.0594 | 0.9108 | 0.0128 | 0.0202 | 0.0470 | 0.0267 | 2.11 |
| H a | 0.6944 | 0.2313 | 0.5836 | 0.0156 | 0.0194 | 0.0285 | 0.0212 | 1.67 |
| H a | 0.2028 | 0.2284 | 0.5880 | 0.0153 | 0.0208 | 0.0264 | 0.0208 | 1.65 |
| H a | 0.2753 | 0.8121 | 0.7079 | 0.0144 | 0.0262 | 0.0640 | 0.0349 | 2.76 |
| H a | 0.0663 | 0.9755 | 0.5226 | 0.0159 | 0.0192 | 0.0264 | 0.0205 | 1.62 |
| H a | 0.5928 | 0.4721 | 0.9017 | 0.0142 | 0.0341 | 0.0700 | 0.0394 | 3.11 |
| H a | 0.1787 | 0.7163 | 0.5126 | 0.0129 | 0.0369 | 0.0396 | 0.0298 | 2.35 |
| H a | 0.0770 | 0.9839 | 0.8054 | 0.0150 | 0.0230 | 0.0301 | 0.0227 | 1.79 |
| H a | 0.8750 | 0.5146 | 0.5707 | 0.0116 | 0.0302 | 0.0400 | 0.0273 | 2.15 |
| H a | 0.2199 | 0.2412 | 0.8809 | 0.0168 | 0.0194 | 0.0245 | 0.0202 | 1.60 |
| H a | 0.7708 | 0.2929 | 0.9390 | 0.0123 | 0.0188 | 0.0670 | 0.0327 | 2.58 |
| H a | 0.5697 | 0.4495 | 0.7194 | 0.0135 | 0.0252 | 0.0769 | 0.0385 | 3.04 |
| H a | 0.6566 | 0.8826 | 0.8730 | 0.0152 | 0.0162 | 0.0362 | 0.0225 | 1.78 |
| H a | 0.2960 | 0.5214 | 0.5842 | 0.0116 | 0.0260 | 0.0441 | 0.0272 | 2.15 |
| H a | 0.9302 | 0.6851 | 0.7906 | 0.0124 | 0.0228 | 0.0825 | 0.0392 | 3.09 |
| H a | 0.4313 | 0.6734 | 0.8744 | 0.0116 | 0.0237 | 0.0530 | 0.0294 | 2.32 |
| H a | 0.7696 | 0.0987 | 0.7453 | 0.0159 | 0.0351 | 0.0380 | 0.0297 | 2.34 |
| H a | 0.5567 | 0.9793 | 0.5194 | 0.0158 | 0.0196 | 0.0266 | 0.0206 | 1.63 |
| H a | 0.5561 | 0.2746 | 0.1663 | 0.0147 | 0.0258 | 0.0377 | 0.0261 | 2.06 |
| H a | 0.7818 | 0.0923 | 0.0902 | 0.0161 | 0.0323 | 0.0416 | 0.0300 | 2.37 |
| H a | 0.1525 | 0.2434 | 0.0808 | 0.0166 | 0.0192 | 0.0369 | 0.0242 | 1.91 |
| H a | 0.1826 | 0.7274 | 0.2123 | 0.0133 | 0.0306 | 0.0406 | 0.0282 | 2.22 |
| H a | 0.0565 | 0.9793 | 0.0056 | 0.0159 | 0.0202 | 0.0337 | 0.0233 | 1.84 |
| H a | 0.5527 | 0.4945 | 0.4090 | 0.0131 | 0.0302 | 0.0374 | 0.0269 | 2.12 |
| H a | 0.0316 | 0.6943 | 0.9775 | 0.0129 | 0.0302 | 0.0742 | 0.0391 | 3.09 |
| H a | 0.0710 | 0.9768 | 0.3136 | 0.0147 | 0.0181 | 0.0320 | 0.0216 | 1.70 |
| H a | 0.8564 | 0.5210 | 0.1064 | 0.0118 | 0.0309 | 0.0318 | 0.0249 | 1.96 |
| H a | 0.2122 | 0.2489 | 0.3884 | 0.0149 | 0.0184 | 0.0339 | 0.0224 | 1.77 |
| H a | 0.6510 | 0.2391 | 0.3881 | 0.0148 | 0.0182 | 0.0320 | 0.0217 | 1.71 |
| H a | 0.4778 | 0.5073 | 0.2108 | 0.0121 | 0.0314 | 0.0513 | 0.0316 | 2.50 |
| H a | 0.5381 | 0.9736 | 0.3153 | 0.0143 | 0.0186 | 0.0350 | 0.0226 | 1.78 |
| H a | 0.2713 | 0.5099 | 0.0369 | 0.0122 | 0.0313 | 0.0469 | 0.0301 | 2.38 |
| H a | 0.8638 | 0.7054 | 0.3584 | 0.0115 | 0.0284 | 0.0369 | 0.0256 | 2.02 |
| H a | 0.4699 | 0.7090 | 0.3654 | 0.0112 | 0.0325 | 0.0424 | 0.0287 | 2.27 |
| H a | 0.8613 | 0.1186 | 0.2628 | 0.0153 | 0.0291 | 0.0435 | 0.0293 | 2.31 |
| H a | 0.3549 | 0.9054 | 0.0734 | 0.0146 | 0.0255 | 0.0391 | 0.0264 | 2.08 |
| Ho a | 0.7182 | 0.7836 | 0.6154 | 0.0070 | 0.0078 | 0.0092 | 0.0080 | 0.63 |
| Ho a | 0.0571 | 0.4212 | 0.7723 | 0.0064 | 0.0074 | 0.0087 | 0.0075 | 0.59 |
| Ho a | 0.6945 | 0.7804 | 0.1325 | 0.0078 | 0.0083 | 0.0122 | 0.0094 | 0.75 |
| Ho a | 0.0078 | 0.4352 | 0.3017 | 0.0072 | 0.0080 | 0.0133 | 0.0095 | 0.75 |
| Re a | 0.5127 | 0.3853 | 0.5364 | 0.0036 | 0.0037 | 0.0064 | 0.0046 | 0.36 |
| Re a | 0.2469 | 0.8251 | 0.8903 | 0.0039 | 0.0046 | 0.0079 | 0.0055 | 0.43 |
| Re a | 0.8745 | 0.1004 | 0.9210 | 0.0037 | 0.0043 | 0.0077 | 0.0052 | 0.41 |
| Re a | 0.5038 | 0.3890 | 0.0467 | 0.0041 | 0.0042 | 0.0065 | 0.0049 | 0.39 |
| Re a | 0.2284 | 0.8296 | 0.3904 | 0.0035 | 0.0038 | 0.0061 | 0.0044 | 0.35 |
| Re a | 0.8722 | 0.1075 | 0.4335 | 0.0034 | 0.0037 | 0.0073 | 0.0048 | 0.38 |

| T (K) | Mean U of H | Mean U of Ho | Mean U of Re |
| --- | --- | --- | --- |
| 0 | 0.0195 | 0.0013 | 0.0009 |
| 100 | 0.0209 | 0.0031 | 0.0018 |
| 200 | 0.0237 | 0.0058 | 0.0033 |
| 300 | 0.0274 | 0.0086 | 0.0049 |
| 400 | 0.0317 | 0.0114 | 0.0065 |
| 600 | 0.0415 | 0.0171 | 0.0097 |
| 900 | 0.0575 | 0.0256 | 0.0145 |

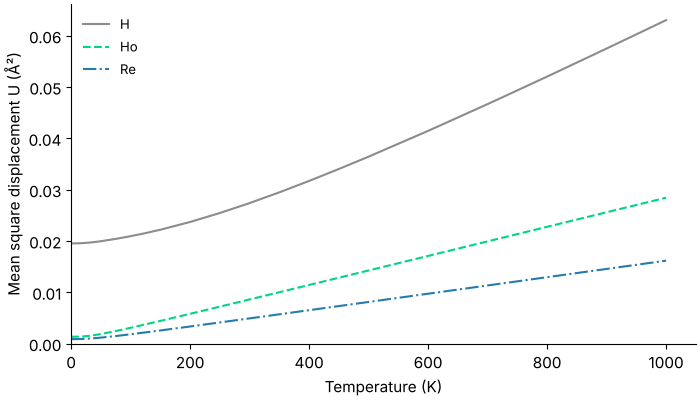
The harmonic mean square displacement along one direction in S24, averaged over directions and over each element's atoms. What remains at 0 K is zero-point motion.

#### The strongest X-ray line, worked through

For 1 0 −2, d = 3.3615 Å, so 2θ = 26.49° and sin θ/λ = 0.1487 per Å. Each element's sum is over its atoms in the calculated cell of 46, and holds their phases and thermal factors.

| Element | f (electrons) | Sum, real part | Imaginary part |
| --- | --- | --- | --- |
| H | 0.72 | 3.410 | −0.486 |
| Ho | 59.26 | −3.662 | 0.974 |
| Re | 67.21 | −1.706 | 1.655 |

Adding f times each sum gives |F| = 369.9 electrons. The line's strength is |F|² times the number of equivalent reflections, 2, times the Lorentz and polarisation factor (1 + cos²2θ)/(sin²θ·cos θ) = 35.2. Neutrons have the same form without the factor 1 + cos²2θ.

#### Lines

From 2θ = 3.1° to 70°, 195 distinct reflections reach 1% of the strongest for X-rays or for neutrons. These are the 150 strongest. Reflections that overlap are listed apart.

| h k l | d (Å) | 2θ (°) | Equivalents | X-ray F (electrons) | X-ray strength (strongest = 100) | Neutron F (fm) | Neutron strength (strongest = 100) |
| --- | --- | --- | --- | --- | --- | --- | --- |
| 0 0 1 | 9.2420 | 9.56 | 2 | 19.5 | 2.2 | 7.0 | 5.1 |
| 0 1 0 | 7.8292 | 11.29 | 2 | 22.2 | 2.1 | 7.5 | 4.2 |
| 0 0 2 | 4.6210 | 19.19 | 2 | 170.0 | 41.4 | 9.6 | 2.4 |
| 0 1 −2 | 4.5563 | 19.47 | 2 | 196.0 | 53.4 | 12.4 | 3.9 |
| 1 −1 0 | 4.4189 | 20.08 | 2 | 96.7 | 12.2 | 18.8 | 8.4 |
| 1 0 0 | 4.4065 | 20.14 | 2 | 80.7 | 8.5 | 16.0 | 6.1 |
| 1 0 −1 | 4.1419 | 21.44 | 2 | 46.2 | 2.4 | 7.8 | 1.3 |
| 0 2 0 | 3.9146 | 22.70 | 2 | 261.1 | 68.9 | 47.4 | 42.0 |
| 0 1 2 | 3.5778 | 24.87 | 2 | 140.0 | 16.4 | 28.5 | 12.8 |
| 0 2 −2 | 3.4892 | 25.51 | 2 | 149.4 | 17.7 | 30.1 | 13.5 |
| 1 −2 0 | 3.4596 | 25.73 | 2 | 146.7 | 16.7 | 4.8 | 0.3 |
| 1 1 0 | 3.4418 | 25.87 | 2 | 136.7 | 14.4 | 4.7 | 0.3 |
| 1 0 −2 | 3.3615 | 26.49 | 2 | 369.9 | 100.0 | 62.9 | 54.9 |
| 1 −1 2 | 3.2809 | 27.16 | 2 | 374.1 | 97.1 | 66.3 | 58.2 |
| −1 1 2 | 3.1131 | 28.65 | 2 | 290.7 | 52.3 | 55.6 | 37.0 |
| 1 1 −2 | 3.0651 | 29.11 | 2 | 244.5 | 35.8 | 49.6 | 28.6 |
| 1 0 2 | 3.0406 | 29.35 | 2 | 285.6 | 48.0 | 58.1 | 38.6 |
| 1 −2 2 | 3.0115 | 29.64 | 2 | 257.9 | 38.3 | 53.1 | 31.6 |
| 0 3 0 | 2.6097 | 34.33 | 2 | 474.4 | 94.3 | 81.9 | 57.2 |
| 1 −3 0 | 2.5948 | 34.54 | 2 | 270.5 | 30.3 | 44.8 | 16.9 |
| 0 3 −2 | 2.5929 | 34.56 | 2 | 71.0 | 2.1 | 17.6 | 2.6 |
| 1 2 0 | 2.5823 | 34.71 | 2 | 290.3 | 34.5 | 44.5 | 16.5 |
| −1 2 2 | 2.5777 | 34.77 | 2 | 460.6 | 86.5 | 78.4 | 51.1 |
| 1 1 2 | 2.5314 | 35.43 | 2 | 470.4 | 86.6 | 78.0 | 48.9 |
| 1 2 −2 | 2.5237 | 35.54 | 2 | 483.0 | 90.6 | 87.6 | 61.3 |
| 1 −3 2 | 2.4980 | 35.92 | 2 | 485.8 | 89.6 | 83.9 | 55.3 |
| 0 1 −4 | 2.3995 | 37.45 | 2 | 527.4 | 96.4 | 111.3 | 90.1 |
| 0 0 4 | 2.3105 | 38.95 | 2 | 130.7 | 5.4 | 15.9 | 1.7 |
| 2 −1 0 | 2.2995 | 39.14 | 2 | 564.0 | 100.0 | 122.1 | 100.0 |
| 0 2 −4 | 2.2781 | 39.53 | 2 | 77.9 | 1.9 | 31.4 | 6.5 |
| −2 1 1 | 2.2447 | 40.14 | 2 | 76.6 | 1.7 | 24.8 | 3.9 |
| −1 2 3 | 2.1364 | 42.27 | 2 | 65.0 | 1.1 | 22.5 | 3.0 |
| 1 0 −4 | 2.1361 | 42.28 | 2 | 132.7 | 4.7 | 39.2 | 9.0 |
| 1 1 −4 | 2.1218 | 42.57 | 2 | 111.7 | 3.2 | 40.2 | 9.3 |
| 1 −1 4 | 2.0931 | 43.19 | 2 | 128.2 | 4.1 | 18.5 | 1.9 |
| −1 3 2 | 2.0831 | 43.40 | 2 | 234.3 | 13.7 | 39.8 | 8.8 |
| 1 −2 4 | 2.0822 | 43.42 | 2 | 123.1 | 3.8 | 20.2 | 2.3 |
| −2 1 2 | 2.0795 | 43.48 | 2 | 132.4 | 4.4 | 38.3 | 8.2 |
| 1 3 −1 | 2.0741 | 43.60 | 2 | 22.2 | 0.1 | 21.8 | 2.6 |
| 2 0 −2 | 2.0709 | 43.67 | 2 | 181.9 | 8.1 | 57.3 | 18.2 |
| 0 1 4 | 2.0691 | 43.71 | 2 | 253.2 | 15.7 | 53.3 | 15.7 |
| 1 2 2 | 2.0560 | 44.01 | 2 | 230.8 | 12.9 | 31.9 | 5.5 |
| 0 3 2 | 2.0473 | 44.20 | 2 | 201.5 | 9.7 | 71.9 | 28.0 |
| 1 3 −2 | 2.0403 | 44.36 | 2 | 195.8 | 9.1 | 29.5 | 4.7 |
| 2 −1 2 | 2.0386 | 44.40 | 2 | 153.2 | 5.6 | 52.7 | 14.9 |
| 2 −2 2 | 2.0353 | 44.48 | 2 | 149.3 | 5.3 | 50.5 | 13.7 |
| 1 −4 2 | 2.0291 | 44.62 | 2 | 206.9 | 10.0 | 29.7 | 4.7 |
| 0 3 −4 | 2.0232 | 44.76 | 2 | 279.8 | 18.2 | 53.7 | 15.3 |
| 1 −4 0 | 2.0157 | 44.93 | 2 | 26.4 | 0.2 | 23.4 | 2.9 |
| 0 4 −2 | 2.0082 | 45.11 | 2 | 197.8 | 9.0 | 64.4 | 21.7 |
| 1 3 0 | 2.0075 | 45.13 | 2 | 28.2 | 0.2 | 20.5 | 2.2 |
| −1 1 4 | 2.0047 | 45.19 | 2 | 114.9 | 3.0 | 37.1 | 7.2 |
| 2 −3 0 | 1.9873 | 45.61 | 2 | 213.9 | 10.2 | 24.8 | 3.1 |
| 2 1 0 | 1.9783 | 45.83 | 2 | 220.4 | 10.7 | 31.8 | 5.1 |
| 1 2 −4 | 1.9698 | 46.04 | 2 | 84.3 | 1.6 | 25.9 | 3.4 |
| 1 0 4 | 1.9669 | 46.11 | 2 | 94.9 | 2.0 | 44.5 | 10.0 |
| 0 4 0 | 1.9573 | 46.35 | 2 | 226.6 | 11.0 | 95.2 | 45.2 |
| 1 −3 4 | 1.9401 | 46.79 | 2 | 77.3 | 1.3 | 39.7 | 7.7 |
| 2 1 −2 | 1.9327 | 46.98 | 2 | 123.8 | 3.2 | 7.9 | 0.3 |
| 1 3 −3 | 1.9196 | 47.32 | 2 | 47.6 | 0.5 | 39.7 | 7.6 |
| 0 1 −5 | 1.9189 | 47.33 | 2 | 85.6 | 1.5 | 30.6 | 4.5 |
| 2 0 2 | 1.9157 | 47.42 | 2 | 127.4 | 3.3 | 21.4 | 2.2 |
| 2 −3 2 | 1.9077 | 47.63 | 2 | 122.9 | 3.1 | 28.4 | 3.8 |
| −2 3 1 | 1.8981 | 47.88 | 2 | 39.0 | 0.3 | 28.8 | 3.9 |
| −1 4 1 | 1.8802 | 48.37 | 2 | 41.9 | 0.3 | 32.0 | 4.7 |
| 0 4 1 | 1.8176 | 50.15 | 2 | 32.5 | 0.2 | 24.0 | 2.5 |
| −1 2 4 | 1.7929 | 50.89 | 2 | 180.0 | 5.6 | 30.7 | 4.0 |
| 0 2 4 | 1.7889 | 51.01 | 2 | 397.8 | 27.4 | 50.0 | 10.6 |
| 1 2 3 | 1.7817 | 51.23 | 2 | 24.7 | 0.1 | 30.5 | 3.9 |
| 1 1 4 | 1.7640 | 51.78 | 2 | 207.1 | 7.2 | 18.8 | 1.5 |
| −2 3 2 | 1.7533 | 52.12 | 2 | 67.5 | 0.7 | 38.2 | 6.0 |
| 1 3 −4 | 1.7516 | 52.18 | 2 | 249.5 | 10.2 | 50.0 | 10.2 |
| 0 4 −4 | 1.7446 | 52.40 | 2 | 360.2 | 21.1 | 34.1 | 4.7 |
| 1 −1 5 | 1.7380 | 52.62 | 2 | 21.5 | 0.1 | 33.1 | 4.4 |
| 1 −4 4 | 1.7321 | 52.81 | 2 | 243.9 | 9.5 | 13.4 | 0.7 |
| 2 −4 0 | 1.7298 | 52.89 | 2 | 416.9 | 27.7 | 23.5 | 2.2 |
| 2 2 −2 | 1.7280 | 52.94 | 2 | 76.1 | 0.9 | 32.6 | 4.2 |
| 2 2 0 | 1.7209 | 53.18 | 2 | 403.8 | 25.6 | 22.9 | 2.1 |
| 1 −3 5 | 1.6819 | 54.51 | 2 | 13.7 | 0.0 | 27.4 | 2.9 |
| 2 0 −4 | 1.6808 | 54.56 | 2 | 442.0 | 29.0 | 73.4 | 20.5 |
| −2 1 4 | 1.6506 | 55.64 | 2 | 126.3 | 2.3 | 51.8 | 9.9 |
| 0 4 2 | 1.6490 | 55.70 | 2 | 246.6 | 8.6 | 41.2 | 6.2 |
| 2 2 −3 | 1.6471 | 55.77 | 2 | 27.7 | 0.1 | 27.8 | 2.8 |
| 2 −2 4 | 1.6404 | 56.01 | 2 | 474.1 | 31.4 | 70.4 | 18.1 |
| 2 1 −4 | 1.6361 | 56.17 | 2 | 62.0 | 0.5 | 36.3 | 4.8 |
| 1 −5 0 | 1.6301 | 56.40 | 2 | 41.4 | 0.2 | 36.4 | 4.8 |
| 2 −4 3 | 1.6239 | 56.64 | 2 | 38.0 | 0.2 | 32.6 | 3.8 |
| 0 5 −2 | 1.6226 | 56.68 | 2 | 282.0 | 10.8 | 36.8 | 4.9 |
| 0 5 −1 | 1.6177 | 56.87 | 2 | 15.7 | 0.0 | 36.1 | 4.6 |
| 2 −1 4 | 1.6099 | 57.17 | 2 | 95.9 | 1.2 | 56.2 | 11.2 |
| 2 −3 4 | 1.6012 | 57.51 | 2 | 70.7 | 0.7 | 51.0 | 9.1 |
| 0 1 −6 | 1.5954 | 57.74 | 2 | 74.4 | 0.7 | 26.2 | 2.4 |
| −1 3 4 | 1.5694 | 58.79 | 2 | 143.7 | 2.6 | 14.7 | 0.7 |
| 0 5 0 | 1.5658 | 58.94 | 2 | 196.7 | 4.8 | 65.6 | 14.5 |
| −2 2 4 | 1.5566 | 59.32 | 2 | 210.9 | 5.5 | 12.2 | 0.5 |
| 2 1 3 | 1.5563 | 59.33 | 2 | 12.6 | 0.0 | 38.4 | 4.9 |
| 1 2 4 | 1.5489 | 59.65 | 2 | 133.0 | 2.1 | 43.3 | 6.2 |
| −2 4 2 | 1.5407 | 60.00 | 2 | 194.7 | 4.5 | 8.5 | 0.2 |
| 0 0 6 | 1.5403 | 60.01 | 2 | 167.1 | 3.3 | 30.8 | 3.1 |
| 0 3 4 | 1.5357 | 60.21 | 2 | 162.7 | 3.1 | 11.8 | 0.5 |
| 2 2 −4 | 1.5326 | 60.35 | 2 | 247.0 | 7.2 | 31.4 | 3.2 |
| 3 −1 0 | 1.5250 | 60.68 | 2 | 42.0 | 0.2 | 31.2 | 3.1 |
| 1 1 −6 | 1.5224 | 60.79 | 2 | 326.5 | 12.4 | 44.8 | 6.4 |
| 2 0 4 | 1.5203 | 60.89 | 2 | 230.4 | 6.2 | 34.4 | 3.8 |
| 0 3 −6 | 1.5188 | 60.95 | 2 | 155.1 | 2.8 | 51.6 | 8.5 |
| 2 2 2 | 1.5177 | 61.00 | 2 | 189.9 | 4.2 | 6.2 | 0.1 |
| −3 1 1 | 1.5171 | 61.03 | 2 | 75.5 | 0.7 | 31.4 | 3.2 |
| 2 3 −2 | 1.5167 | 61.04 | 2 | 190.5 | 4.2 | 8.7 | 0.2 |
| 2 −5 2 | 1.5085 | 61.41 | 2 | 186.2 | 3.9 | 14.3 | 0.6 |
| 2 −4 4 | 1.5057 | 61.54 | 2 | 243.9 | 6.7 | 50.5 | 8.1 |
| 1 0 −6 | 1.5016 | 61.72 | 2 | 196.8 | 4.4 | 5.3 | 0.1 |
| 1 −2 6 | 1.4996 | 61.82 | 2 | 340.7 | 13.0 | 35.1 | 3.9 |
| 0 5 −4 | 1.4983 | 61.88 | 2 | 210.3 | 4.9 | 3.1 | 0.0 |
| 2 −5 0 | 1.4943 | 62.06 | 2 | 209.1 | 4.9 | 11.4 | 0.4 |
| 1 2 −6 | 1.4873 | 62.39 | 2 | 143.3 | 2.3 | 18.4 | 1.0 |
| 2 3 0 | 1.4867 | 62.41 | 2 | 219.0 | 5.3 | 7.9 | 0.2 |
| 1 −1 6 | 1.4788 | 62.78 | 2 | 201.8 | 4.4 | 44.3 | 6.0 |
| 3 0 −1 | 1.4737 | 63.03 | 2 | 28.7 | 0.1 | 35.3 | 3.8 |
| −3 1 2 | 1.4707 | 63.17 | 2 | 262.1 | 7.3 | 40.6 | 5.0 |
| 1 −3 6 | 1.4669 | 63.35 | 2 | 147.3 | 2.3 | 30.3 | 2.8 |
| −2 1 5 | 1.4585 | 63.76 | 2 | 56.3 | 0.3 | 30.7 | 2.8 |
| 3 −2 2 | 1.4502 | 64.17 | 2 | 274.0 | 7.7 | 32.0 | 3.0 |
| −3 2 2 | 1.4488 | 64.24 | 2 | 222.5 | 5.1 | 35.7 | 3.8 |
| 3 0 −2 | 1.4421 | 64.57 | 2 | 174.4 | 3.1 | 33.3 | 3.3 |
| 0 1 6 | 1.4393 | 64.71 | 2 | 105.1 | 1.1 | 44.7 | 5.9 |
| −1 1 6 | 1.4313 | 65.12 | 2 | 278.6 | 7.8 | 50.6 | 7.4 |
| −1 5 2 | 1.4312 | 65.13 | 2 | 381.4 | 14.5 | 55.5 | 9.0 |
| −2 3 4 | 1.4270 | 65.34 | 2 | 335.7 | 11.2 | 94.0 | 25.5 |
| 3 −1 2 | 1.4266 | 65.36 | 2 | 212.9 | 4.5 | 20.4 | 1.2 |
| 3 −3 2 | 1.4252 | 65.43 | 2 | 207.5 | 4.3 | 17.3 | 0.9 |
| 1 4 2 | 1.4206 | 65.67 | 2 | 382.4 | 14.4 | 61.1 | 10.7 |
| 1 0 6 | 1.4107 | 66.19 | 2 | 294.1 | 8.4 | 40.6 | 4.7 |
| 0 4 −6 | 1.4103 | 66.22 | 2 | 150.0 | 2.2 | 48.7 | 6.7 |
| 1 5 −2 | 1.4079 | 66.34 | 2 | 371.1 | 13.2 | 62.7 | 11.1 |
| 1 3 −6 | 1.4067 | 66.40 | 2 | 322.2 | 10.0 | 42.1 | 5.0 |
| 1 −6 2 | 1.4058 | 66.45 | 2 | 381.4 | 13.9 | 58.1 | 9.5 |
| 2 3 −4 | 1.3995 | 66.79 | 2 | 292.1 | 8.1 | 78.6 | 17.3 |
| 2 1 4 | 1.3974 | 66.91 | 2 | 354.5 | 11.9 | 83.6 | 19.6 |
| 1 −4 6 | 1.3902 | 67.29 | 2 | 334.4 | 10.4 | 47.0 | 6.1 |
| −3 3 2 | 1.3826 | 67.72 | 2 | 346.1 | 11.0 | 52.1 | 7.5 |
| 2 −5 4 | 1.3805 | 67.84 | 2 | 329.1 | 9.9 | 95.1 | 24.8 |
| 3 −4 0 | 1.3797 | 67.88 | 2 | 191.5 | 3.4 | 52.3 | 7.5 |
| 3 1 0 | 1.3741 | 68.19 | 2 | 236.4 | 5.1 | 59.5 | 9.7 |
| 3 1 −2 | 1.3710 | 68.37 | 2 | 369.4 | 12.3 | 69.6 | 13.2 |
| 1 −6 0 | 1.3618 | 68.89 | 2 | 313.9 | 8.8 | 53.8 | 7.8 |
| 3 0 2 | 1.3610 | 68.94 | 2 | 368.3 | 12.0 | 73.9 | 14.7 |
| 3 −4 2 | 1.3586 | 69.08 | 2 | 374.8 | 12.4 | 72.6 | 14.1 |
| 1 5 0 | 1.3579 | 69.12 | 2 | 321.3 | 9.1 | 62.6 | 10.5 |
| −2 5 2 | 1.3486 | 69.67 | 2 | 190.9 | 3.2 | 43.0 | 4.9 |
| −3 4 1 | 1.3457 | 69.84 | 2 | 95.8 | 0.8 | 45.0 | 5.3 |

### Limits

As a test, six supercells were drawn from the harmonic phonons' own distribution of displacements, with zero-point motion. This is the rms force that the harmonic constants miss in them, as a share of the whole, at the first of 100, 300 and 600 K where it passes 40%. A large share need not shift an element's mean frequency much.

| T (K) | All atoms of S24 | H | Ho | Re |
| --- | --- | --- | --- | --- |
| 100 | 37% | 36% | 45% | 39% |
| 300 | 41% | 39% | 56% | 41% |

Texture, absorption, anomalous scattering and diffuse scattering are left out. In S24 41% of the rms force at 300 K isn't harmonic, so its values at that temperature and above are rough. For Ho in S24 45% of the rms force isn't harmonic at 100 K, so that element's motion is rough from there. No separate long-range electric term is added to the phonons, so the splitting of longitudinal from transverse optical modes is missing at Γ and rough near it. Ordinary hydrogen gives neutrons a large incoherent background, and the deuteride's strengths would differ.

## Local structure and the atoms' vibrations of polymorph S24

The phonons here are calculated in the learned interatomic potential that was used for the structure search.

Total scattering and X-ray absorption fine structure see distances between atoms, blurred by vibration. Neighbours tend to move together, so the blur is less than their separate motions would give. For two atoms joined by the unit vector d, the mean square relative displacement is σ² = d·U₁·d + d·U₂·d − 2⟨(d·u₁)(d·u₂)⟩, where U is an atom's own mean square displacement and the last term is summed over all the phonons with their phases.

### Polymorph S24

The phonons are the learned potential's, from a supercell of 690 atoms and a mesh of 12×6×6 wave vectors. Distances are those of its static structure, with no thermal expansion.

#### Near contacts

Each row is a set of contacts that symmetry makes equal, in the first shell of its two elements. Two elements are listed if their shortest distance is within 1.25 times the larger of their nearest-neighbour distances. A shell ends at the widest gap in their distances that begins within 1.35 times the shortest. σ² is in Å². The last column is the share of the two atoms' separate motion at 300 K that their moving together removes.

| Pair | Length (Å) | In the primitive cell | σ² at 20 K | σ² at 100 K | σ² at 200 K | σ² at 300 K | σ² at 450 K | σ² at 600 K | Correlation |
| --- | --- | --- | --- | --- | --- | --- | --- | --- | --- |
| H–H | 1.603 | 1 | 0.0237 | 0.0245 | 0.0264 | 0.0289 | 0.0333 | 0.0383 | 23% |
| Ho–H | 2.221 | 1 | 0.0175 | 0.0178 | 0.0183 | 0.0192 | 0.0214 | 0.0245 | 38% |
| Ho–H | 2.243 | 1 | 0.0169 | 0.0175 | 0.0186 | 0.0201 | 0.0233 | 0.0272 | 33% |
| Ho–H | 2.265 | 1 | 0.0191 | 0.0194 | 0.0201 | 0.0214 | 0.0244 | 0.0283 | 36% |
| Ho–H | 2.291 | 1 | 0.0186 | 0.0189 | 0.0198 | 0.0211 | 0.0242 | 0.0281 | 32% |
| Ho–H | 2.294 | 1 | 0.0185 | 0.0188 | 0.0194 | 0.0205 | 0.0232 | 0.0268 | 32% |
| Ho–H | 2.297 | 1 | 0.0193 | 0.0197 | 0.0209 | 0.0229 | 0.0270 | 0.0320 | 41% |
| Ho–H | 2.299 | 1 | 0.0170 | 0.0173 | 0.0181 | 0.0193 | 0.0218 | 0.0250 | 30% |
| Ho–H | 2.300 | 1 | 0.0188 | 0.0191 | 0.0198 | 0.0211 | 0.0240 | 0.0278 | 33% |
| Ho–H | 2.301 | 1 | 0.0197 | 0.0199 | 0.0208 | 0.0225 | 0.0263 | 0.0310 | 40% |
| Ho–H | 2.307 | 1 | 0.0151 | 0.0157 | 0.0171 | 0.0187 | 0.0216 | 0.0250 | 29% |
| Ho–H | 2.313 | 1 | 0.0202 | 0.0206 | 0.0219 | 0.0239 | 0.0281 | 0.0333 | 41% |
| Ho–H | 2.313 | 1 | 0.0214 | 0.0216 | 0.0223 | 0.0240 | 0.0280 | 0.0330 | 34% |
| Ho–H | 2.321 | 1 | 0.0193 | 0.0196 | 0.0205 | 0.0219 | 0.0251 | 0.0293 | 31% |
| Ho–H | 2.324 | 1 | 0.0174 | 0.0184 | 0.0205 | 0.0231 | 0.0278 | 0.0332 | 36% |
| Ho–H | 2.331 | 1 | 0.0218 | 0.0220 | 0.0228 | 0.0246 | 0.0289 | 0.0342 | 32% |
| Ho–H | 2.332 | 1 | 0.0194 | 0.0198 | 0.0208 | 0.0225 | 0.0261 | 0.0306 | 30% |
| Ho–H | 2.341 | 1 | 0.0211 | 0.0214 | 0.0224 | 0.0244 | 0.0288 | 0.0342 | 34% |
| Ho–H | 2.346 | 1 | 0.0212 | 0.0215 | 0.0225 | 0.0243 | 0.0285 | 0.0337 | 31% |
| Ho–H | 2.355 | 1 | 0.0210 | 0.0218 | 0.0238 | 0.0266 | 0.0322 | 0.0388 | 23% |
| Ho–H | 2.376 | 1 | 0.0213 | 0.0221 | 0.0242 | 0.0271 | 0.0328 | 0.0395 | 22% |
| Ho–H | 2.376 | 1 | 0.0204 | 0.0210 | 0.0224 | 0.0245 | 0.0288 | 0.0341 | 23% |
| Ho–H | 2.377 | 1 | 0.0188 | 0.0195 | 0.0209 | 0.0229 | 0.0269 | 0.0318 | 25% |
| Ho–H | 2.377 | 1 | 0.0219 | 0.0229 | 0.0251 | 0.0283 | 0.0345 | 0.0416 | 21% |
| Ho–H | 2.418 | 1 | 0.0226 | 0.0236 | 0.0260 | 0.0296 | 0.0365 | 0.0444 | 24% |
| Ho–H | 2.433 | 1 | 0.0234 | 0.0245 | 0.0270 | 0.0307 | 0.0377 | 0.0458 | 22% |
| Ho–H | 2.435 | 1 | 0.0240 | 0.0247 | 0.0266 | 0.0297 | 0.0360 | 0.0435 | 21% |
| Ho–H | 2.436 | 1 | 0.0234 | 0.0244 | 0.0271 | 0.0310 | 0.0385 | 0.0470 | 23% |
| Ho–H | 2.446 | 1 | 0.0237 | 0.0249 | 0.0274 | 0.0311 | 0.0383 | 0.0466 | 13% |
| Ho–H | 2.451 | 1 | 0.0244 | 0.0255 | 0.0280 | 0.0318 | 0.0393 | 0.0479 | 19% |
| Ho–H | 2.458 | 1 | 0.0239 | 0.0247 | 0.0268 | 0.0301 | 0.0366 | 0.0444 | 17% |
| Ho–H | 2.459 | 1 | 0.0268 | 0.0277 | 0.0309 | 0.0360 | 0.0455 | 0.0563 | 19% |
| Ho–H | 2.462 | 1 | 0.0263 | 0.0279 | 0.0320 | 0.0378 | 0.0484 | 0.0600 | 17% |
| Ho–H | 2.467 | 1 | 0.0253 | 0.0263 | 0.0288 | 0.0326 | 0.0402 | 0.0490 | 15% |
| Ho–H | 2.469 | 1 | 0.0226 | 0.0250 | 0.0300 | 0.0361 | 0.0466 | 0.0581 | 6% |
| Ho–H | 2.476 | 1 | 0.0241 | 0.0265 | 0.0317 | 0.0382 | 0.0494 | 0.0616 | 16% |
| Ho–H | 2.480 | 1 | 0.0207 | 0.0225 | 0.0257 | 0.0299 | 0.0373 | 0.0456 | 18% |
| Ho–H | 2.484 | 1 | 0.0248 | 0.0262 | 0.0294 | 0.0340 | 0.0427 | 0.0524 | 13% |
| Ho–H | 2.499 | 1 | 0.0260 | 0.0272 | 0.0304 | 0.0351 | 0.0440 | 0.0542 | 23% |
| Ho–H | 2.501 | 1 | 0.0255 | 0.0276 | 0.0321 | 0.0381 | 0.0488 | 0.0606 | 8% |
| Ho–H | 2.510 | 1 | 0.0230 | 0.0250 | 0.0289 | 0.0340 | 0.0430 | 0.0531 | 15% |
| Ho–H | 2.511 | 1 | 0.0277 | 0.0293 | 0.0337 | 0.0400 | 0.0514 | 0.0641 | 11% |
| Ho–H | 2.517 | 1 | 0.0272 | 0.0290 | 0.0333 | 0.0394 | 0.0504 | 0.0627 | 7% |
| Ho–H | 2.518 | 1 | 0.0258 | 0.0269 | 0.0298 | 0.0340 | 0.0423 | 0.0518 | 17% |
| Ho–H | 2.521 | 1 | 0.0261 | 0.0275 | 0.0311 | 0.0365 | 0.0463 | 0.0573 | 14% |
| Ho–H | 2.539 | 1 | 0.0224 | 0.0245 | 0.0286 | 0.0335 | 0.0423 | 0.0520 | 15% |
| Ho–H | 2.546 | 1 | 0.0267 | 0.0290 | 0.0342 | 0.0411 | 0.0532 | 0.0666 | 8% |
| Ho–H | 2.557 | 1 | 0.0267 | 0.0288 | 0.0335 | 0.0399 | 0.0513 | 0.0638 | 7% |
| Ho–H | 2.564 | 1 | 0.0301 | 0.0317 | 0.0358 | 0.0422 | 0.0542 | 0.0675 | 16% |
| Ho–H | 2.569 | 1 | 0.0274 | 0.0288 | 0.0325 | 0.0378 | 0.0478 | 0.0592 | 9% |
| Ho–H | 2.579 | 1 | 0.0276 | 0.0313 | 0.0383 | 0.0470 | 0.0619 | 0.0780 | 10% |
| Ho–H | 2.583 | 1 | 0.0281 | 0.0302 | 0.0350 | 0.0415 | 0.0533 | 0.0665 | 1% |
| Ho–H | 2.590 | 1 | 0.0215 | 0.0247 | 0.0302 | 0.0364 | 0.0469 | 0.0583 | −3% |
| Ho–H | 2.593 | 1 | 0.0316 | 0.0343 | 0.0405 | 0.0492 | 0.0645 | 0.0813 | 13% |
| Ho–H | 2.615 | 1 | 0.0275 | 0.0309 | 0.0375 | 0.0458 | 0.0602 | 0.0759 | 1% |
| Ho–H | 2.633 | 1 | 0.0319 | 0.0364 | 0.0455 | 0.0570 | 0.0765 | 0.0974 | −5% |
| Ho–H | 2.644 | 1 | 0.0303 | 0.0347 | 0.0436 | 0.0547 | 0.0735 | 0.0935 | −2% |
| Ho–H | 2.651 | 1 | 0.0295 | 0.0312 | 0.0355 | 0.0418 | 0.0535 | 0.0667 | 7% |
| Ho–H | 2.685 | 1 | 0.0245 | 0.0264 | 0.0300 | 0.0348 | 0.0437 | 0.0537 | 6% |
| Ho–H | 2.725 | 1 | 0.0305 | 0.0322 | 0.0366 | 0.0432 | 0.0556 | 0.0695 | 6% |
| Ho–H | 2.748 | 1 | 0.0272 | 0.0300 | 0.0354 | 0.0425 | 0.0550 | 0.0688 | 8% |
| Ho–H | 2.762 | 1 | 0.0302 | 0.0347 | 0.0435 | 0.0542 | 0.0725 | 0.0921 | 2% |
| Ho–H | 2.811 | 1 | 0.0376 | 0.0444 | 0.0585 | 0.0757 | 0.1043 | 0.1343 | −5% |
| Ho–H | 2.873 | 1 | 0.0308 | 0.0353 | 0.0448 | 0.0565 | 0.0761 | 0.0970 | 1% |
| Ho–H | 2.927 | 1 | 0.0318 | 0.0357 | 0.0439 | 0.0545 | 0.0727 | 0.0922 | −2% |
| Ho–H | 2.937 | 1 | 0.0241 | 0.0276 | 0.0340 | 0.0414 | 0.0539 | 0.0675 | 0% |
| Ho–H | 2.938 | 1 | 0.0261 | 0.0299 | 0.0367 | 0.0449 | 0.0590 | 0.0742 | −5% |
| Ho–H | 2.955 | 1 | 0.0311 | 0.0380 | 0.0505 | 0.0650 | 0.0888 | 0.1139 | −11% |
| Re–H | 1.649 | 1 | 0.0084 | 0.0084 | 0.0084 | 0.0084 | 0.0085 | 0.0086 | 63% |
| Re–H | 1.650 | 1 | 0.0079 | 0.0079 | 0.0079 | 0.0079 | 0.0080 | 0.0081 | 54% |
| Re–H | 1.664 | 1 | 0.0081 | 0.0081 | 0.0081 | 0.0082 | 0.0082 | 0.0083 | 55% |
| Re–H | 1.668 | 1 | 0.0083 | 0.0083 | 0.0084 | 0.0084 | 0.0086 | 0.0088 | 57% |
| Re–H | 1.668 | 1 | 0.0081 | 0.0082 | 0.0082 | 0.0082 | 0.0082 | 0.0084 | 45% |
| Re–H | 1.669 | 1 | 0.0082 | 0.0083 | 0.0083 | 0.0083 | 0.0084 | 0.0085 | 50% |
| Re–H | 1.673 | 1 | 0.0083 | 0.0083 | 0.0083 | 0.0083 | 0.0084 | 0.0085 | 56% |
| Re–H | 1.675 | 1 | 0.0084 | 0.0084 | 0.0084 | 0.0085 | 0.0086 | 0.0088 | 59% |
| Re–H | 1.677 | 1 | 0.0083 | 0.0083 | 0.0083 | 0.0083 | 0.0084 | 0.0085 | 48% |
| Re–H | 1.679 | 1 | 0.0083 | 0.0083 | 0.0083 | 0.0083 | 0.0084 | 0.0085 | 45% |
| Re–H | 1.680 | 1 | 0.0084 | 0.0084 | 0.0084 | 0.0085 | 0.0085 | 0.0087 | 51% |
| Re–H | 1.683 | 1 | 0.0084 | 0.0084 | 0.0084 | 0.0084 | 0.0085 | 0.0086 | 46% |
| Re–H | 1.685 | 1 | 0.0084 | 0.0085 | 0.0085 | 0.0085 | 0.0087 | 0.0088 | 55% |
| Re–H | 1.686 | 1 | 0.0084 | 0.0084 | 0.0084 | 0.0085 | 0.0085 | 0.0087 | 45% |
| Re–H | 1.686 | 1 | 0.0088 | 0.0088 | 0.0088 | 0.0089 | 0.0090 | 0.0092 | 63% |
| Re–H | 1.691 | 1 | 0.0085 | 0.0085 | 0.0085 | 0.0086 | 0.0086 | 0.0088 | 44% |
| Re–H | 1.705 | 1 | 0.0088 | 0.0088 | 0.0088 | 0.0089 | 0.0090 | 0.0092 | 57% |
| Re–H | 1.706 | 1 | 0.0089 | 0.0089 | 0.0089 | 0.0090 | 0.0091 | 0.0093 | 60% |
| Re–H | 1.716 | 1 | 0.0090 | 0.0090 | 0.0090 | 0.0090 | 0.0091 | 0.0093 | 57% |
| Re–H | 1.718 | 1 | 0.0101 | 0.0102 | 0.0102 | 0.0104 | 0.0107 | 0.0111 | 39% |
| Re–H | 1.721 | 1 | 0.0091 | 0.0091 | 0.0092 | 0.0093 | 0.0095 | 0.0098 | 61% |
| Re–H | 1.730 | 1 | 0.0108 | 0.0108 | 0.0110 | 0.0112 | 0.0117 | 0.0124 | 45% |
| Re–H | 1.730 | 1 | 0.0095 | 0.0095 | 0.0096 | 0.0096 | 0.0097 | 0.0100 | 59% |
| Re–H | 1.761 | 1 | 0.0097 | 0.0097 | 0.0098 | 0.0099 | 0.0102 | 0.0107 | 42% |
| Re–H | 1.762 | 1 | 0.0120 | 0.0121 | 0.0123 | 0.0126 | 0.0133 | 0.0143 | 36% |
| Re–H | 1.779 | 1 | 0.0118 | 0.0119 | 0.0120 | 0.0121 | 0.0126 | 0.0133 | 42% |
| Re–H | 1.780 | 1 | 0.0114 | 0.0114 | 0.0115 | 0.0117 | 0.0121 | 0.0128 | 38% |
| Re–H | 1.795 | 1 | 0.0121 | 0.0121 | 0.0122 | 0.0124 | 0.0130 | 0.0138 | 34% |
| Re–H | 1.801 | 1 | 0.0119 | 0.0120 | 0.0121 | 0.0123 | 0.0129 | 0.0137 | 38% |
| Re–H | 1.802 | 1 | 0.0120 | 0.0121 | 0.0123 | 0.0125 | 0.0130 | 0.0139 | 36% |
| Re–H | 1.813 | 1 | 0.0126 | 0.0128 | 0.0131 | 0.0136 | 0.0146 | 0.0159 | 38% |
| Re–H | 1.819 | 1 | 0.0129 | 0.0131 | 0.0135 | 0.0140 | 0.0152 | 0.0167 | 31% |
| Re–H | 1.823 | 1 | 0.0123 | 0.0124 | 0.0125 | 0.0127 | 0.0133 | 0.0142 | 35% |
| Re–H | 1.825 | 1 | 0.0107 | 0.0107 | 0.0110 | 0.0113 | 0.0119 | 0.0127 | 39% |
| Re–H | 1.829 | 1 | 0.0128 | 0.0129 | 0.0131 | 0.0134 | 0.0141 | 0.0153 | 37% |
| Re–H | 1.838 | 1 | 0.0129 | 0.0130 | 0.0132 | 0.0134 | 0.0142 | 0.0153 | 32% |
| Re–H | 1.842 | 1 | 0.0127 | 0.0128 | 0.0129 | 0.0132 | 0.0138 | 0.0148 | 35% |
| Re–H | 1.846 | 1 | 0.0128 | 0.0128 | 0.0130 | 0.0132 | 0.0139 | 0.0150 | 39% |
| Re–H | 1.847 | 1 | 0.0128 | 0.0129 | 0.0130 | 0.0133 | 0.0140 | 0.0150 | 34% |
| Re–H | 1.857 | 1 | 0.0132 | 0.0132 | 0.0134 | 0.0137 | 0.0145 | 0.0157 | 37% |
| Re–H | 1.865 | 1 | 0.0151 | 0.0152 | 0.0156 | 0.0161 | 0.0174 | 0.0193 | 34% |
| Re–H | 1.867 | 1 | 0.0131 | 0.0131 | 0.0133 | 0.0135 | 0.0143 | 0.0155 | 35% |
| Re–H | 1.881 | 1 | 0.0138 | 0.0138 | 0.0141 | 0.0145 | 0.0155 | 0.0169 | 34% |
| Re–H | 1.885 | 1 | 0.0154 | 0.0156 | 0.0159 | 0.0164 | 0.0179 | 0.0199 | 33% |
| Re–H | 1.889 | 1 | 0.0156 | 0.0157 | 0.0160 | 0.0165 | 0.0179 | 0.0199 | 32% |
| Re–H | 1.895 | 1 | 0.0149 | 0.0151 | 0.0155 | 0.0162 | 0.0177 | 0.0199 | 32% |
| Re–H | 1.905 | 1 | 0.0158 | 0.0159 | 0.0163 | 0.0169 | 0.0184 | 0.0206 | 28% |
| Re–H | 1.913 | 1 | 0.0160 | 0.0164 | 0.0173 | 0.0185 | 0.0210 | 0.0240 | 24% |
| Re–H | 1.913 | 1 | 0.0163 | 0.0165 | 0.0170 | 0.0178 | 0.0198 | 0.0224 | 29% |
| Re–H | 1.931 | 1 | 0.0172 | 0.0174 | 0.0179 | 0.0188 | 0.0210 | 0.0239 | 27% |
| Re–H | 1.998 | 1 | 0.0214 | 0.0221 | 0.0238 | 0.0266 | 0.0320 | 0.0384 | 17% |

Where a shell is narrow, a measurement sees its thermal σ² and the static variance of its lengths added together. By kind, and split at any gap of over 0.2 Å, these are:

| Pair | Contacts in the primitive cell | Mean length (Å) | Static variance (Å²) | Thermal σ² at 20 K (Å²) | At 300 K | Range of lengths (Å) | Range of σ² at 300 K |
| --- | --- | --- | --- | --- | --- | --- | --- |
| H–H | 1 | 1.603 | 0.0000 | 0.0237 | 0.0289 | 1.603 to 1.603 | 0.0289 to 0.0289 |
| Ho–H | 67 | 2.497 | 0.0326 | 0.0241 | 0.0346 | 2.221 to 2.955 | 0.0187 to 0.0757 |
| Re–H | 51 | 1.776 | 0.0083 | 0.0114 | 0.0119 | 1.649 to 1.998 | 0.0079 to 0.0266 |

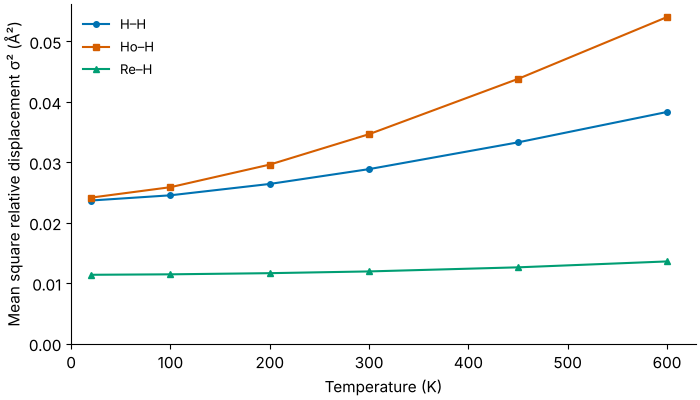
The mean σ² of each kind of near contact in S24. A stiff bond has a small value that rises slowly.

#### Pair distribution

Every pair within 13.5 Å adds a Gaussian of variance σ² at its distance. With ρᵢⱼ(r) the pairs of two elements per Å and per atom, each counted from both of its atoms, ρ the atoms per Å³ and w an element's weight, G(r) = Σ wᵢ·wⱼ·ρᵢⱼ(r)/(⟨w⟩²·r) − 4πr·ρ. Here ρ = 1/7.244. For X-rays w is taken as the atomic number, and for neutrons it is the natural element's scattering length in pymatgen's table. That length is negative for H, whose pairs with the other elements give negative peaks. At 300 K, in 1/Å²:

| r (Å) | X-rays | neutrons |
| --- | --- | --- |
| 1.20 | −2.08 | −1.94 |
| 1.30 | −2.25 | −1.70 |
| 1.40 | −2.42 | −1.65 |
| 1.50 | −2.47 | −12.55 |
| 1.60 | −2.19 | −59.90 |
| 1.70 | −1.93 | −99.91 |
| 1.80 | −2.23 | −72.91 |
| 1.90 | −2.73 | −24.36 |
| 2.00 | −3.16 | 11.66 |
| 2.10 | −3.39 | 20.32 |
| 2.20 | −3.46 | 5.28 |
| 2.30 | −3.51 | −15.06 |
| 2.40 | −3.64 | −25.80 |
| 2.50 | −3.87 | −24.97 |
| 2.60 | −4.14 | −17.98 |
| 2.70 | −4.40 | −9.77 |
| 2.80 | −4.58 | −2.71 |
| 2.90 | −4.07 | 5.25 |
| 3.00 | 0.48 | 25.66 |
| 3.10 | 16.82 | 85.94 |
| 3.20 | 17.91 | 84.06 |
| 3.30 | 11.16 | 50.48 |
| 3.40 | 5.53 | 19.87 |
| 3.50 | 1.02 | −5.99 |
| 3.60 | −2.01 | −23.77 |
| 3.70 | −3.97 | −36.57 |
| 3.80 | −4.85 | −43.92 |
| 3.90 | −5.23 | −41.71 |
| 4.00 | −5.33 | −28.84 |
| 4.10 | −4.53 | −10.96 |
| 4.20 | −2.57 | 5.26 |
| 4.30 | −0.99 | 14.00 |
| 4.40 | −0.89 | 15.76 |
| 4.50 | 3.51 | 34.36 |
| 4.60 | 4.91 | 37.55 |
| 4.70 | 5.19 | 27.32 |
| 4.80 | 2.62 | 1.24 |
| 4.90 | −3.06 | −29.20 |
| 5.00 | −5.75 | −37.11 |
| 5.10 | −6.81 | −33.47 |
| 5.20 | −6.52 | −23.96 |
| 5.30 | −3.68 | −6.25 |
| 5.40 | 1.15 | 15.96 |
| 5.50 | 6.77 | 36.03 |
| 5.60 | 11.34 | 45.23 |
| 5.70 | 11.51 | 32.52 |
| 5.80 | 6.59 | 1.95 |
| 5.90 | 2.44 | −17.05 |
| 6.00 | −1.26 | −23.96 |
| 6.10 | −3.41 | −20.29 |
| 6.20 | −2.75 | −8.38 |
| 6.30 | −4.14 | −8.05 |
| 6.40 | −3.83 | −3.70 |
| 6.50 | −1.85 | 5.46 |
| 6.60 | −2.15 | 5.15 |
| 6.70 | −4.47 | −4.41 |
| 6.80 | −6.76 | −17.79 |
| 6.90 | −7.80 | −29.63 |
| 7.00 | −4.86 | −24.63 |
| 7.10 | 3.40 | 5.83 |
| 7.20 | 6.98 | 21.96 |
| 7.30 | 4.48 | 13.71 |
| 7.40 | 4.61 | 12.34 |
| 7.50 | 5.35 | 12.87 |
| 7.60 | 3.17 | 4.94 |
| 7.70 | 1.06 | −1.09 |
| 7.80 | −2.48 | −13.52 |
| 7.90 | −3.51 | −16.38 |
| 8.00 | −2.60 | −8.42 |

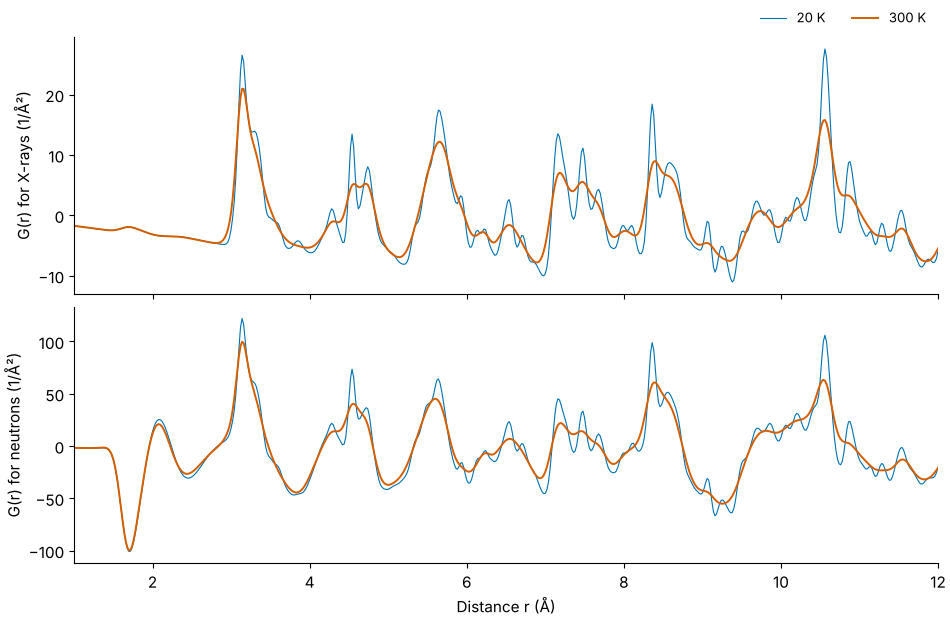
The reduced pair distribution function of S24 at 20 and 300 K, weighted for X-rays and for neutrons. The peaks' widths come from harmonic vibration alone, with no instrument's blur.

#### Kinetic energies and isotopes

An atom's kinetic energy K is half of its share of every mode's energy, and its mean force constant is its mass times its mean square angular frequency. K exceeds the classical 3kT/2 by an amount that, when hot, goes as the force constant over the mass, so among one element's sites the stiffest draws the heavy isotopes most. Modes too soft to count elsewhere are given their classical energy here. For a nominal isotope one unit heavier than the element's mean mass m, whether or not it has one, ln β = (K/kT − 3/2)/(m + 1), to first order in the mass. For the first site below at 300 K that is (109.242/25.852 − 1.5)/(1.01 + 1) = 1357.40×10⁻³. Between two phases at equilibrium the difference of their 1000 ln β is the vibrational part of the fractionation, per thousand. In the heaviest elements the nucleus's size matters more.

| Element | Atoms | Nearest neighbour (Å) | K at 20 K (meV) | K at 300 K | K at 600 K | Force constant (N/m) | 1000 ln β at 300 K | At 600 K |
| --- | --- | --- | --- | --- | --- | --- | --- | --- |
| H | 1 | 1.718 | 105.927 | 109.242 | 125.410 | 92 | 1357.40 | 460.93 |
| H | 1 | 1.838 | 101.853 | 103.840 | 119.558 | 77 | 1253.35 | 404.56 |
| H | 1 | 1.823 | 101.898 | 103.815 | 119.564 | 77 | 1252.86 | 404.61 |
| H | 1 | 1.721 | 106.722 | 110.226 | 127.001 | 98 | 1376.36 | 476.25 |
| H | 1 | 1.842 | 102.301 | 104.089 | 119.595 | 77 | 1258.14 | 404.91 |
| H | 1 | 1.705 | 100.144 | 105.209 | 124.148 | 94 | 1279.71 | 448.77 |
| H | 1 | 1.664 | 107.815 | 112.133 | 129.845 | 108 | 1413.09 | 503.64 |
| H | 1 | 1.730 | 105.617 | 107.980 | 123.763 | 87 | 1333.10 | 445.06 |
| H | 1 | 1.686 | 108.444 | 111.860 | 128.846 | 104 | 1407.84 | 494.02 |
| H | 1 | 1.813 | 107.044 | 108.573 | 122.987 | 83 | 1344.51 | 437.58 |
| H | 1 | 1.761 | 111.144 | 115.152 | 130.781 | 105 | 1471.26 | 512.66 |
| H | 1 | 1.675 | 106.860 | 111.635 | 129.277 | 105 | 1403.51 | 498.17 |
| H | 1 | 1.744 | 109.865 | 112.071 | 126.488 | 92 | 1411.91 | 471.31 |
| H | 1 | 1.691 | 108.843 | 112.181 | 128.905 | 103 | 1414.02 | 494.59 |
| H | 1 | 1.680 | 112.436 | 115.949 | 131.871 | 110 | 1486.61 | 523.16 |
| H | 1 | 1.683 | 109.109 | 112.838 | 129.787 | 106 | 1426.67 | 503.08 |
| H | 1 | 1.730 | 97.411 | 101.650 | 120.488 | 84 | 1211.16 | 413.52 |
| H | 1 | 1.847 | 102.254 | 104.067 | 119.594 | 77 | 1257.72 | 404.90 |
| H | 1 | 1.716 | 107.463 | 110.461 | 126.874 | 97 | 1380.88 | 475.02 |
| H | 1 | 1.603 | 102.891 | 106.866 | 125.035 | 95 | 1311.64 | 457.31 |
| H | 1 | 1.829 | 99.059 | 101.740 | 118.372 | 75 | 1212.90 | 393.14 |
| H | 1 | 1.673 | 106.878 | 110.963 | 128.664 | 104 | 1390.56 | 492.27 |
| H | 1 | 1.779 | 103.250 | 105.719 | 121.479 | 81 | 1289.53 | 423.06 |
| H | 1 | 1.685 | 106.244 | 110.077 | 127.765 | 102 | 1373.49 | 483.61 |
| H | 1 | 1.668 | 111.278 | 115.093 | 131.606 | 110 | 1470.12 | 520.61 |
| H | 1 | 1.801 | 107.343 | 109.396 | 124.203 | 87 | 1360.38 | 449.30 |
| H | 1 | 1.677 | 114.580 | 117.205 | 132.654 | 112 | 1510.80 | 530.70 |
| H | 1 | 1.802 | 106.886 | 109.097 | 124.098 | 87 | 1354.61 | 448.29 |
| H | 1 | 1.795 | 107.451 | 109.461 | 124.193 | 86 | 1361.62 | 449.20 |
| H | 1 | 1.650 | 113.041 | 116.751 | 133.397 | 116 | 1502.07 | 537.86 |
| H | 1 | 1.780 | 107.066 | 109.336 | 124.397 | 87 | 1359.22 | 451.17 |
| H | 1 | 1.669 | 109.855 | 113.491 | 130.392 | 108 | 1439.26 | 508.92 |
| H | 1 | 1.679 | 110.383 | 113.724 | 130.315 | 107 | 1443.74 | 508.17 |
| H | 1 | 1.668 | 109.212 | 113.184 | 130.431 | 109 | 1433.34 | 509.29 |
| H | 1 | 1.603 | 103.488 | 107.835 | 126.390 | 99 | 1330.30 | 470.36 |
| H | 1 | 1.706 | 111.835 | 114.322 | 129.710 | 103 | 1455.27 | 502.34 |
| Ho | 1 | 2.243 | 8.474 | 39.545 | 77.954 | 106 | 0.18 | 0.05 |
| Ho | 1 | 2.291 | 8.713 | 39.595 | 77.981 | 113 | 0.19 | 0.05 |
| Ho | 1 | 2.221 | 7.791 | 39.469 | 77.916 | 96 | 0.16 | 0.04 |
| Ho | 1 | 2.265 | 8.052 | 39.531 | 77.948 | 105 | 0.18 | 0.05 |
| Re | 1 | 1.675 | 13.826 | 41.637 | 79.304 | 597 | 0.59 | 0.18 |
| Re | 1 | 1.668 | 13.569 | 41.753 | 79.390 | 631 | 0.61 | 0.19 |
| Re | 1 | 1.686 | 14.326 | 41.990 | 79.483 | 640 | 0.66 | 0.20 |
| Re | 1 | 1.650 | 13.705 | 41.828 | 79.465 | 664 | 0.63 | 0.20 |
| Re | 1 | 1.664 | 13.671 | 41.620 | 79.307 | 604 | 0.59 | 0.18 |
| Re | 1 | 1.649 | 12.824 | 40.987 | 78.816 | 406 | 0.46 | 0.13 |

### Limits

As a test, six supercells were drawn from the harmonic phonons' own distribution of displacements, with zero-point motion. This is the rms force that the harmonic constants miss in them, as a share of the whole, at the first of 100, 300 and 600 K where it passes 40%. A large share need not shift an element's mean frequency much.

| T (K) | All atoms of S24 | H | Ho | Re |
| --- | --- | --- | --- | --- |
| 100 | 37% | 36% | 45% | 39% |
| 300 | 41% | 39% | 56% | 41% |

The motion is harmonic, so the peaks are symmetric. These values have no error bar of their own. In S24 41% of the rms force at 300 K isn't harmonic, so its values at that temperature and above are rough. For Ho in S24 45% of the rms force isn't harmonic at 100 K, so that element's motion is rough from there. No separate long-range electric term is added to the phonons, so the splitting of longitudinal from transverse optical modes is missing at Γ and rough near it. The H–H shell has no clear end, as the next distance after 1.603 Å is 1.705 Å. The Ho–H shell has no clear end, as the next distance after 2.955 Å is 3.058 Å. A shell ends at the widest gap in its distances that begins within 1.35 times the shortest. For loose contacts a small change of structure can move that end far, so their counts and means can't be compared between polymorphs. The H–H contacts stop at 1.603 Å, and the next is at 1.705 Å. Hydrogen's ln β is rough, since it is first order in a mass that doubles.

## Optical properties of Ho2Re3H18 in polymorph S24

It is one ordered structure, in space group P1.

#### Set-up

The cell has 46 atoms, and these vectors in Å, which fix the axes x, y and z and all fractional coordinates: a₁ = (4.5650, 0.0002, -0.0037); a₂ = (-2.2613, 8.0554, 0.0055); a₃ = (-0.2494, -2.5893, 9.1416). The 4f electrons of Ho are kept in the core, so their levels, moments and transitions are left out. The ground state is that of r²SCAN+rVV10 in VASP, at 600 eV on a 5×3×3 mesh, with 162 valence electrons.

```
       N       E                     dE             d eps       ncg     rms          rms(c)
DAV:   1    -0.587268068626E+03   -0.58727E+03   -0.78852E+00  9590   0.136E+01    0.246E+01
DAV:   2    -0.586537782617E+03    0.73029E+00   -0.53511E+00  9430   0.817E+00    0.301E+01
DAV:   3    -0.586345599402E+03    0.19218E+00   -0.80199E-01  9060   0.257E+00    0.330E+01
DAV:   4    -0.586429128653E+03   -0.83529E-01   -0.87106E-02  9690   0.117E+00    0.391E+01
DAV:   5    -0.586189088884E+03    0.24004E+00   -0.10267E+00  7410   0.328E+00    0.131E+01
DAV:   6    -0.586185063591E+03    0.40253E-02   -0.24397E-01  9790   0.176E+00    0.167E+01
DAV:   7    -0.586153906555E+03    0.31157E-01   -0.78077E-02  9170   0.112E+00    0.736E+00
DAV:   8    -0.586147176031E+03    0.67305E-02   -0.32047E-02  8520   0.624E-01    0.464E+00
DAV:   9    -0.586148185930E+03   -0.10099E-02   -0.26752E-03  9360   0.192E-01    0.417E+00
DAV:  10    -0.586148617825E+03   -0.43190E-03   -0.17863E-03  9130   0.181E-01    0.191E+00
DAV:  11    -0.586147582229E+03    0.10356E-02   -0.18641E-03  8160   0.166E-01    0.370E-01
DAV:  12    -0.586147576889E+03    0.53395E-05   -0.40968E-04  9520   0.583E-02    0.194E-01
DAV:  13    -0.586147559176E+03    0.17713E-04   -0.40505E-05  7310   0.240E-02    0.705E-02
DAV:  14    -0.586147553033E+03    0.61429E-05   -0.15473E-05  4260   0.198E-02
   1 F= -.58614755E+03 E0= -.58614751E+03  d E =-.890872E-04
```

Its density was then held while many empty bands were found on other meshes. ε₂ is the sum of the squared dipoles of all the vertical transitions at each energy, integrated by tetrahedra, and ε₁ follows from it by the Kramers–Kronig relation. This treats electrons and holes as independent, so it has no excitons, no local fields and no transitions that need a phonon. These are the optical run's main settings.

```
ENCUT = 600
NBANDS = 188
ISMEAR = -5
SIGMA = 0.03
METAGGA = R2SCAN
LUSE_VDW = True
BPARAM = 11.95
CPARAM = 0.0093
ICHARG = 11
LOPTICS = True
OMEGAMAX = 120
NEDOS = 12001
CSHIFT = 1e-06
```

#### Convergence

On the 5×3×2 mesh VASP's real part begins with the static tensor:

```
  frequency dependent      REAL DIELECTRIC FUNCTION (independent particle, no local field effects) density-density
     E(ev)        X           Y           Z          XY          YZ          ZX
    0.000000   12.259811   11.627341   11.916426    0.324843   -0.058726   -0.081885
```

On the 6×3×3 mesh VASP's real part begins with the static tensor:

```
  frequency dependent      REAL DIELECTRIC FUNCTION (independent particle, no local field effects) density-density
     E(ev)        X           Y           Z          XY          YZ          ZX
    0.000000   26.408511   11.527940   10.665072    0.513167    0.286300   -0.545062
```

| Mesh | Distinct points | Bands | Complete to (eV) | Least direct gap (eV) | ε₁(0) along x | Along y | Along z | Mean |
| --- | --- | --- | --- | --- | --- | --- | --- | --- |
| 5×3×2 | 16 | 190 | 20.74 | 0.747 | 12.260 | 11.627 | 11.917 | 11.935 |
| 6×3×3 | 28 | 195 | 21.49 | 0.356 | 26.411 | 11.528 | 10.665 | 16.201 |

A run is complete up to its top band's lowest level, measured from the valence top. VASP rounds the number of bands up to suit its processors, so two meshes can have unlike numbers. The finer mesh is the one used from here on. As a check, the static limit was also summed directly from the dipoles at the mesh's points, as ε = 1 + (8π e²/V) Σ w r²/ΔE, where r² is the squared dipole as a mean over x, y and z, with e² = 14.400 eV Å, V = 336.20 Å³ and w each point's weight with its spins. That gives 19.898, against 16.201 from VASP. Up to 18 eV, where both runs are complete, this sum is 11.951 on the coarser mesh and 19.640 on the finer. The table shows how this sum and the oscillator strengths build up with the transitions' energy.

| Up to (eV) | ε₁(0) so far | Electrons' worth of strength |
| --- | --- | --- |
| 1 | 10.579 | 0.49 |
| 2 | 12.640 | 1.41 |
| 3 | 13.728 | 3.14 |
| 4 | 14.931 | 6.69 |
| 5 | 15.600 | 9.98 |
| 6 | 16.308 | 15.25 |
| 7 | 17.074 | 23.15 |
| 8 | 17.739 | 32.25 |
| 10 | 18.628 | 49.50 |
| 12 | 19.151 | 64.73 |
| 14 | 19.412 | 75.30 |
| 16 | 19.556 | 83.10 |
| 18 | 19.640 | 88.99 |
| 20 | 19.690 | 93.33 |
| 22 | 19.721 | 96.70 |
| 24 | 19.740 | 99.04 |
| 26 | 19.750 | 100.60 |
| 28 | 19.770 | 104.22 |
| 30 | 19.815 | 113.42 |
| all | 19.898 | 146.49 |

A complete set of bands would give about the cell's 162 electrons, so 16 are missing, all in transitions above 21.49 eV. One electron's strength at the energy ΔE adds (4π e² ħ²/mV)/ΔE² = 4.10 eV²/ΔE² to the static permittivity. So the permittivity here is too low, by at most 16 × 4.10/21.49² = 0.14, and by less as far as those transitions lie higher.

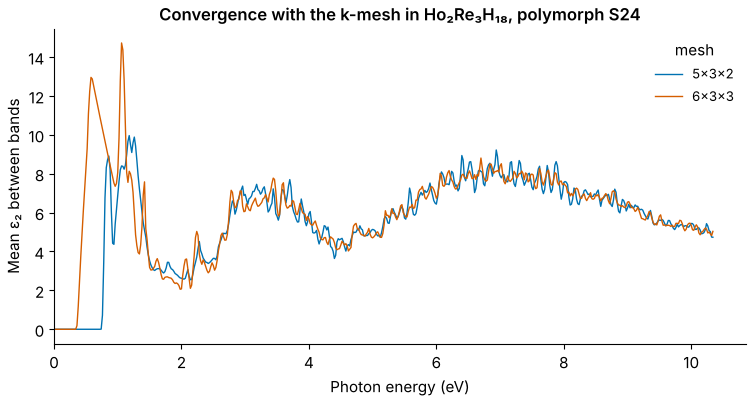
The mean ε₂ of transitions between bands on each k-mesh, as calculated, with no shift and no further smoothing.

#### The gap

The band edges were sought on the finer mesh and in a further run at the held density, at Γ and at the band edges' own points. These are VASP's levels in eV round the gap, where the edges and the least direct gap lie.

```
 k-point     2 :       0.0000    0.3333    0.0000
  band No.  band energies     occupation
     80       4.6644      2.00000
     81       5.0434      1.99703
     82       6.1185      0.00000
     83       6.3900      0.00000
 k-point    20 :       0.5000    0.3333    0.3333
  band No.  band energies     occupation
     80       4.0975      2.00000
     81       4.5183      2.00000
     82       5.0522      0.00000
     83       6.4422      0.00000
 k-point     1 :       0.5000    0.3333    0.0000
  band No.  band energies     occupation
     80       3.9836      2.00000
     81       4.7293      2.00000
     82       5.0854      0.00297
     83       6.2767      0.00000
```

So r²SCAN+rVV10 has the valence top at (0, 0.333, 0) and the conduction bottom at (0.5, 0.333, 0.333), and its gap is 5.0522 − 5.0434 = 0.009 eV. The least direct gap is 0.356 eV, at (0.5, 0.333, 0).

A semilocal functional tends to make gaps too narrow, so the levels were calculated again in the hybrid HSE06. A gap needs fewer k-points than a spectrum does. It was run at 500 eV on a 5×3×2 mesh, with the band edges' own points added at no weight where the mesh lacks them. r²SCAN was run first with the same settings and no rVV10, to give the starting orbitals and a gap to compare with.

```
 k-point     4 :       0.0000    0.3333    0.0000
  band No.  band energies     occupation
     74       3.2199      2.00000
     75       3.5906      1.91742
     76       4.6769      0.00000
     77       4.9524      0.00000
 k-point    14 :       0.4000    0.3333    0.5000
  band No.  band energies     occupation
     74       2.7168      2.00000
     75       2.9062      2.00000
     76       3.6656      0.07154
     77       5.1026      0.00000
 k-point    17 :      -0.4000   -0.3333    0.3333
  band No.  band energies     occupation
     74       2.6572      2.00000
     75       2.9680      2.00000
     76       3.6843      0.00728
     77       5.0981      0.00000
```

Filled bands are counted from the number of electrons, so the lower half of each point's levels is filled. VASP prints other occupations for some, since it smears them, and points of no weight don't set its Fermi level.

Its gap is 3.6656 − 3.5906 = 0.075 eV, and its least direct gap among these few points 0.716 eV. The hybrid then took these settings and cycles.

```
ENCUT = 500
NBANDS = 90
GGA = PE
LHFCALC = True
HFSCREEN = 0.20787
PRECFOCK = Fast
```

```
       N       E                     dE             d eps       ncg     rms          rms(c)
DAV:   1    -0.255982439177E+03   -0.25598E+03   -0.44825E+00  5780   0.138E+01    0.340E+00
DAV:   2    -0.256017369727E+03   -0.34931E-01   -0.33998E-01  6120   0.539E+00    0.363E+00
DAV:   3    -0.256010854718E+03    0.65150E-02   -0.46095E-02  6120   0.209E+00    0.336E+00
DAV:   4    -0.256006913218E+03    0.39415E-02   -0.11790E-02  4520   0.890E-01    0.293E+00
DAV:   5    -0.256004468925E+03    0.24443E-02   -0.40867E-03  3690   0.607E-01    0.244E+00
DAV:   6    -0.256002993815E+03    0.14751E-02   -0.13606E-03  2850   0.393E-01    0.179E+00
DAV:   7    -0.256002217850E+03    0.77596E-03   -0.11429E-03  2790   0.422E-01    0.146E+00
DAV:   8    -0.256001840890E+03    0.37696E-03   -0.84277E-04  2670   0.392E-01
   1 F= -.25600184E+03 E0= -.25600184E+03  d E =-.507086E-17
```

These are its levels at every point that was run.

```
 k-point     1 :       0.0000    0.0000    0.0000
  band No.  band energies     occupation
     74       2.6479      2.00000
     75       3.2528      2.00000
     76       4.9502      0.00000
     77       5.2444      0.00000
 k-point     2 :       0.2000    0.0000    0.0000
  band No.  band energies     occupation
     74       2.4705      2.00000
     75       2.8131      2.00000
     76       4.7181      0.00000
     77       5.1125      0.00000
 k-point     3 :       0.4000    0.0000    0.0000
  band No.  band energies     occupation
     74       2.2281      2.00000
     75       2.7758      2.00000
     76       3.9532      0.00000
     77       5.0287      0.00000
 k-point     4 :       0.0000    0.3333    0.0000
  band No.  band energies     occupation
     74       2.7044      2.00000
     75       3.3989      2.00000
     76       4.8393      0.00000
     77       5.1443      0.00000
 k-point     5 :       0.2000    0.3333    0.0000
  band No.  band energies     occupation
     74       2.5337      2.00000
     75       2.9794      2.00000
     76       4.5195      0.00000
     77       5.1158      0.00000
 k-point     6 :       0.4000    0.3333    0.0000
  band No.  band energies     occupation
     74       2.2712      2.00000
     75       2.8612      2.00000
     76       3.8762      0.00000
     77       5.2921      0.00000
 k-point     7 :      -0.4000    0.3333    0.0000
  band No.  band energies     occupation
     74       2.1930      2.00000
     75       2.8065      2.00000
     76       3.9831      0.00000
     77       4.9726      0.00000
 k-point     8 :      -0.2000    0.3333    0.0000
  band No.  band energies     occupation
     74       2.4961      2.00000
     75       2.8804      2.00000
     76       4.6635      0.00000
     77       5.0681      0.00000
 k-point     9 :       0.0000    0.0000    0.5000
  band No.  band energies     occupation
     74       2.7138      2.00000
     75       3.0240      2.00000
     76       4.3424      0.00000
     77       5.2451      0.00000
 k-point    10 :       0.2000    0.0000    0.5000
  band No.  band energies     occupation
     74       2.5783      2.00000
     75       2.6198      2.00000
     76       4.1754      0.00000
     77       5.2222      0.00000
 k-point    11 :       0.4000    0.0000    0.5000
  band No.  band energies     occupation
     74       2.3275      2.00000
     75       2.5568      2.00000
     76       3.7670      0.00000
     77       5.3449      0.00000
 k-point    12 :       0.0000    0.3333    0.5000
  band No.  band energies     occupation
     74       2.7371      2.00000
     75       2.9982      2.00000
     76       4.3489      0.00000
     77       5.1728      0.00000
 k-point    13 :       0.2000    0.3333    0.5000
  band No.  band energies     occupation
     74       2.5863      2.00000
     75       2.6337      2.00000
     76       4.1851      0.00000
     77       5.1867      0.00000
 k-point    14 :       0.4000    0.3333    0.5000
  band No.  band energies     occupation
     74       2.4074      2.00000
     75       2.6361      2.00000
     76       3.7511      0.00000
     77       5.3861      0.00000
 k-point    15 :      -0.4000    0.3333    0.5000
  band No.  band energies     occupation
     74       2.3691      2.00000
     75       2.6080      2.00000
     76       3.7695      0.00000
     77       5.2962      0.00000
 k-point    16 :      -0.2000    0.3333    0.5000
  band No.  band energies     occupation
     74       2.5665      2.00000
     75       2.5993      2.00000
     76       4.1910      0.00000
     77       5.1742      0.00000
 k-point    17 :      -0.4000   -0.3333    0.3333
  band No.  band energies     occupation
     74       2.3393      2.00000
     75       2.7150      2.00000
     76       3.7630      0.00000
     77       5.3766      0.00000
```

The valence top lies at (0, 0.333, 0) and the conduction bottom at (0.4, 0.333, 0.5), so the gap is 3.7511 − 3.3989 = 0.352 eV. Among these points the least direct gap is 1.015 eV, at (0.4, 0.333, 0). At the same settings the hybrid thus changes the gap by +0.277 eV. Those settings, with no rVV10, a lower cutoff and fewer points, take the gap from r²SCAN+rVV10's 0.009 to 0.075 eV, which no error bar here covers. Against the gap of the spectrum's own bands, HSE06's lies 0.3522 − 0.0088 = 0.3434 eV higher. Moving all their empty levels up by that puts their least direct gap at 0.356 + 0.343 = 0.70 eV.

For an error bar both were run again on a 3×2×2 mesh. First r²SCAN, then HSE06:

```
 k-point     3 :       0.0000    0.5000    0.0000
  band No.  band energies     occupation
     74       3.2521      2.00000
     75       3.6570      1.99964
     76       4.6194      0.00000
     77       4.9380      0.00000
 k-point    10 :      -0.4000   -0.3333    0.3333
  band No.  band energies     occupation
     74       2.6571      2.00000
     75       2.9704      2.00000
     76       3.6920      1.94456
     77       5.1008      0.00000
```

```
 k-point     3 :       0.0000    0.5000    0.0000
  band No.  band energies     occupation
     74       2.7429      2.00000
     75       3.4586      2.00000
     76       4.7807      0.00000
     77       5.1244      0.00000
 k-point    10 :      -0.4000   -0.3333    0.3333
  band No.  band energies     occupation
     74       2.3408      2.00000
     75       2.7229      2.00000
     76       3.7583      0.00009
     77       5.3781      0.00000
```

Here the gaps are 3.6920 − 3.6570 = 0.035 eV and 3.7583 − 3.4586 = 0.300 eV, so the hybrid's change is +0.265 eV. HSE06's gaps on the two meshes differ by |0.3522 − 0.2997| = 0.0525 eV.

Heavy atoms' orbitals make up part of the band edges, so r²SCAN was also run with spinors and spin–orbit coupling, self-consistently on a 3×2×2 mesh with the band edges' own points added. Without the coupling it gave edges that are already printed above. These are the edges with it, where each level holds one electron.

```
 k-point     4 :       0.0000    0.5000    0.0000
  band No.  band energies     occupation
    147       3.2167      1.00000
    148       3.2200      1.00000
    149       3.6911      0.66234
    150       3.6976      0.54388
    151       4.6023      0.00000
    152       4.6075      0.00000
    153       4.9206      0.00000
    154       4.9219      0.00000
 k-point    14 :      -0.4000   -0.3333    0.3333
  band No.  band energies     occupation
    147       2.6581      1.00000
    148       2.7008      1.00000
    149       2.9670      1.00000
    150       3.0003      1.00000
    151       3.6278      0.99967
    152       3.7890      0.00001
    153       5.0704      0.00000
    154       5.0843      0.00000
```

The gap goes from 3.6920 − 3.6570 = 0.035 eV to 3.6278 − 3.6976 = -0.070 eV, a change of -0.105 eV. Added to HSE06's gap, that gives 0.25 eV. The spectrum below leaves the coupling out.

#### Which transitions are allowed

A transition's oscillator strength along an axis is f = ΔE |r|² / (ħ²/2m), with r the dipole between its two states, read from VASP's file WAVEDER. It is added up over degenerate levels, for one spin. ħ²/2m is 3.810 eV Å². Here and below, physical constants are CODATA's. V1 is the highest filled band and C1 the lowest empty one. Here a transition counts as allowed if f reaches 0.05 along some axis, as forbidden if it stays under 0.001, and as weak in between. These are the lowest at the points of the further run, among those from at most the 11 highest filled bands to at most the 7 lowest empty ones, with r²SCAN+rVV10's own energies.

At (0.5, 0.333, 0):

| ΔE (eV) | From | To | r² along x, y, z (Å²) | f along x | f along y | f along z | Kind |
| --- | --- | --- | --- | --- | --- | --- | --- |
| 0.356 | V1 (Re d 74% and Ho d 11%) | C1 (Re d 77% and Ho d 11%) | 59.2363, 0.2504, 0.2024 | 5.5365 | 0.0234 | 0.0189 | allowed |
| 1.102 | V2 (Re d 80%) | C1 (Re d 77% and Ho d 11%) | 1.2426, 0.0545, 0.0586 | 0.3594 | 0.0158 | 0.0169 | allowed |
| 1.212 | V3 (Re d 86%) | C1 (Re d 77% and Ho d 11%) | 0.0663, 0.2789, 0.0170 | 0.0211 | 0.0887 | 0.0054 | allowed |
| 1.406 | V4 (Re d 83%) | C1 (Re d 77% and Ho d 11%) | 0.0043, 0.0564, 0.0147 | 0.0016 | 0.0208 | 0.0054 | weak |
| 1.480 | V5 (Re d 88%) | C1 (Re d 77% and Ho d 11%) | 0.0559, 0.0002, 0.0135 | 0.0217 | 0.0001 | 0.0053 | weak |
| 1.547 | V1 (Re d 74% and Ho d 11%) | C2 (Re d 49% and Ho d 35%) | 0.0322, 0.0551, 0.0183 | 0.0131 | 0.0224 | 0.0074 | weak |
| 1.574 | V6 (Re d 80%) | C1 (Re d 77% and Ho d 11%) | 0.0060, 0.0081, 0.0049 | 0.0025 | 0.0034 | 0.0020 | weak |
| 1.699 | V7 (Re d 78% and Ho d 16%) | C1 (Re d 77% and Ho d 11%) | 0.0193, 0.0031, 0.0181 | 0.0086 | 0.0014 | 0.0080 | weak |
| 1.869 | V8 (Re d 82%) | C1 (Re d 77% and Ho d 11%) | 0.0030, 0.0018, 0.0143 | 0.0015 | 0.0009 | 0.0070 | weak |
| 2.000 | V1 (Re d 74% and Ho d 11%) | C3 (Ho d 43% and Re d 39%) | 0.1898, 0.0248, 0.1036 | 0.0996 | 0.0130 | 0.0544 | allowed |
| 2.033 | V9 (Re d 77% and Ho d 14%) | C1 (Re d 77% and Ho d 11%) | 0.0076, 0.0011, 0.0184 | 0.0041 | 0.0006 | 0.0098 | weak |
| 2.143 | V1 (Re d 74% and Ho d 11%) | C4 (Ho d 44% and Re d 41%) | 0.0734, 0.0784, 0.1353 | 0.0413 | 0.0441 | 0.0761 | allowed |

At (0, 0.333, 0):

| ΔE (eV) | From | To | r² along x, y, z (Å²) | f along x | f along y | f along z | Kind |
| --- | --- | --- | --- | --- | --- | --- | --- |
| 1.075 | V1 (Re d 74%) | C1 (Re d 53% and Ho d 29%) | 0.0595, 2.3946, 0.1531 | 0.0168 | 0.6757 | 0.0432 | allowed |
| 1.347 | V1 (Re d 74%) | C2 (Re d 48% and Ho d 37%) | 0.6151, 0.0130, 0.0582 | 0.2174 | 0.0046 | 0.0206 | allowed |
| 1.454 | V2 (Re d 84%) | C1 (Re d 53% and Ho d 29%) | 0.0079, 0.0061, 0.0003 | 0.0030 | 0.0023 | 0.0001 | weak |
| 1.459 | V1 (Re d 74%) | C3 (Re d 61% and Ho d 26%) | 0.1951, 0.0004, 0.1699 | 0.0747 | 0.0001 | 0.0651 | allowed |
| 1.726 | V2 (Re d 84%) | C2 (Re d 48% and Ho d 37%) | 0.0168, 0.0106, 0.0048 | 0.0076 | 0.0048 | 0.0022 | weak |
| 1.801 | V1 (Re d 74%) | C4 (Ho d 56% and Re d 28%) | 0.0341, 0.0386, 0.0337 | 0.0161 | 0.0182 | 0.0159 | weak |
| 1.818 | V3 (Re d 84%) | C1 (Re d 53% and Ho d 29%) | 0.0686, 0.0914, 0.0991 | 0.0327 | 0.0436 | 0.0473 | weak |
| 1.838 | V2 (Re d 84%) | C3 (Re d 61% and Ho d 26%) | 0.0031, 0.0460, 0.0116 | 0.0015 | 0.0222 | 0.0056 | weak |
| 1.967 | V1 (Re d 74%) | C5 (Re d 48% and Ho d 35%) | 0.6698, 0.0286, 0.0758 | 0.3458 | 0.0147 | 0.0391 | allowed |
| 2.001 | V4 (Re d 83%) | C1 (Re d 53% and Ho d 29%) | 0.0091, 0.0930, 0.0192 | 0.0048 | 0.0488 | 0.0101 | weak |
| 2.089 | V3 (Re d 84%) | C2 (Re d 48% and Ho d 37%) | 0.0794, 0.1234, 0.0049 | 0.0435 | 0.0677 | 0.0027 | allowed |
| 2.096 | V1 (Re d 74%) | C6 (Ho d 61% and Re d 30%) | 0.1924, 0.0008, 0.2628 | 0.1058 | 0.0004 | 0.1445 | allowed |

At (-0.4, -0.333, 0.333):

| ΔE (eV) | From | To | r² along x, y, z (Å²) | f along x | f along y | f along z | Kind |
| --- | --- | --- | --- | --- | --- | --- | --- |
| 0.725 | V1 (Re d 77%) | C1 (Re d 77% and Ho d 11%) | 3.7890, 0.0889, 2.5987 | 0.7212 | 0.0169 | 0.4946 | allowed |
| 1.041 | V2 (Re d 77%) | C1 (Re d 77% and Ho d 11%) | 1.6212, 0.0157, 0.3460 | 0.4430 | 0.0043 | 0.0945 | allowed |
| 1.230 | V3 (Re d 88%) | C1 (Re d 77% and Ho d 11%) | 0.0430, 0.0612, 0.0404 | 0.0139 | 0.0197 | 0.0130 | weak |
| 1.282 | V4 (Re d 84%) | C1 (Re d 77% and Ho d 11%) | 0.0027, 0.5105, 0.0478 | 0.0009 | 0.1717 | 0.0161 | allowed |
| 1.467 | V5 (Re d 81% and Ho d 10%) | C1 (Re d 77% and Ho d 11%) | 0.0196, 0.1965, 0.0174 | 0.0076 | 0.0756 | 0.0067 | allowed |
| 1.581 | V6 (Re d 81%) | C1 (Re d 77% and Ho d 11%) | 0.0153, 0.0694, 0.0186 | 0.0063 | 0.0288 | 0.0077 | weak |
| 1.774 | V7 (Re d 78% and Ho d 12%) | C1 (Re d 77% and Ho d 11%) | 0.0040, 0.0469, 0.0206 | 0.0019 | 0.0218 | 0.0096 | weak |
| 1.861 | V8 (Re d 79% and Ho d 11%) | C1 (Re d 77% and Ho d 11%) | 0.0004, 0.0096, 0.0006 | 0.0002 | 0.0047 | 0.0003 | weak |
| 2.122 | V1 (Re d 77%) | C2 (Re d 55% and Ho d 33%) | 0.0101, 0.0249, 0.0010 | 0.0056 | 0.0138 | 0.0005 | weak |
| 2.170 | V1 (Re d 77%) | C3 (Re d 59% and Ho d 30%) | 0.0628, 0.0061, 0.0731 | 0.0358 | 0.0035 | 0.0416 | weak |
| 2.252 | V9 (Re d 77% and Ho d 11%) | C1 (Re d 77% and Ho d 11%) | 0.0019, 0.0203, 0.0407 | 0.0011 | 0.0120 | 0.0241 | weak |
| 2.358 | V1 (Re d 77%) | C4 (Re d 50% and Ho d 38%) | 0.0338, 0.0263, 0.0097 | 0.0209 | 0.0163 | 0.0060 | weak |

At Γ:

| ΔE (eV) | From | To | r² along x, y, z (Å²) | f along x | f along y | f along z | Kind |
| --- | --- | --- | --- | --- | --- | --- | --- |
| 1.306 | V1 (Re d 77%) | C1 (Re d 49%, Ho d 31% and H s 11%) | 0.0113, 1.3695, 0.0433 | 0.0039 | 0.4693 | 0.0148 | allowed |
| 1.568 | V1 (Re d 77%) | C2 (Re d 49% and Ho d 37%) | 0.7174, 0.0151, 0.0207 | 0.2952 | 0.0062 | 0.0085 | allowed |
| 1.590 | V2 (Re d 82% and Ho d 10%) | C1 (Re d 49%, Ho d 31% and H s 11%) | 0.0017, 0.5139, 0.0141 | 0.0007 | 0.2144 | 0.0059 | allowed |
| 1.620 | V1 (Re d 77%) | C3 (Re d 58% and Ho d 29%) | 0.0150, 0.0109, 0.5152 | 0.0064 | 0.0046 | 0.2191 | allowed |
| 1.852 | V2 (Re d 82% and Ho d 10%) | C2 (Re d 49% and Ho d 37%) | 0.0522, 0.0420, 0.0091 | 0.0254 | 0.0204 | 0.0044 | weak |
| 1.869 | V3 (Re d 85%) | C1 (Re d 49%, Ho d 31% and H s 11%) | 0.0269, 0.0567, 0.0107 | 0.0132 | 0.0278 | 0.0052 | weak |
| 1.904 | V2 (Re d 82% and Ho d 10%) | C3 (Re d 58% and Ho d 29%) | 0.0003, 0.1946, 0.2003 | 0.0002 | 0.0973 | 0.1001 | allowed |
| 1.927 | V1 (Re d 77%) | C4 (Ho d 51% and Re d 31%) | 0.1595, 0.0297, 0.1091 | 0.0807 | 0.0150 | 0.0552 | allowed |
| 2.131 | V3 (Re d 85%) | C2 (Re d 49% and Ho d 37%) | 0.0569, 0.0632, 0.0007 | 0.0318 | 0.0354 | 0.0004 | weak |
| 2.180 | V4 (Re d 80%) | C1 (Re d 49%, Ho d 31% and H s 11%) | 0.0000, 0.0644, 0.0119 | 0.0000 | 0.0368 | 0.0068 | weak |
| 2.183 | V3 (Re d 85%) | C3 (Re d 58% and Ho d 29%) | 0.0568, 0.4844, 0.0053 | 0.0326 | 0.2776 | 0.0031 | allowed |
| 2.211 | V2 (Re d 82% and Ho d 10%) | C4 (Ho d 51% and Re d 31%) | 0.0018, 0.0095, 0.0185 | 0.0010 | 0.0055 | 0.0108 | weak |

The lowest transition, at (0.5, 0.333, 0), goes from Re d 74% and Ho d 11% to Re d 77% and Ho d 11%. It is allowed, with f = 5.537 along x.

#### The spectrum

These are rows of VASP's imaginary part, every 0.1 eV and then every 0.5, on the 6×3×3 mesh, from just under the gap, before any shift.

```
  frequency dependent IMAGINARY DIELECTRIC FUNCTION (independent particle, no local field effects) density-density
     E(ev)      X         Y         Z        XY        YZ        ZX
    0.100000    0.000000    0.000000    0.000000    0.000000    0.000000    0.000000
    0.200000    0.000000    0.000000    0.000000    0.000000    0.000000    0.000000
    0.300000    0.000000    0.000000    0.000000    0.000000    0.000000    0.000000
    0.400000    7.210735    0.092013    0.181777    0.053882   -0.021601   -0.345537
    0.500000   23.497775    0.323680    0.737003    0.306078   -0.105995   -1.100675
    0.600000   36.062796    0.588739    1.970014    0.500857   -0.430411   -1.554116
    0.700000   31.144250    0.561225    2.049719    0.422955   -0.453245   -1.373169
    0.800000   26.350365    0.534522    2.123266    0.346609   -0.473893   -1.201894
    0.900000   21.681141    0.508630    2.190656    0.271818   -0.492355   -1.040292
    1.000000   18.658041    1.691528    3.576963    0.184864   -0.568287   -0.529467
    1.100000   14.273234   15.141479    9.508944    1.019259    2.209056   -0.027370
    1.200000    7.251524   10.095275    6.332749    1.163911    2.839928    0.827215
    1.300000    3.860776    6.063977    2.950207    1.054802    1.575327    0.677073
    1.400000    4.634713    8.647775    7.463953   -0.360654   -1.417970   -0.137003
    1.500000    2.689382    3.999062    2.772552   -0.097282   -0.206123    0.137698
    1.600000    3.878330    2.859819    3.783484   -0.282977   -0.615190    0.108350
    1.700000    3.189350    2.191237    2.368971   -0.256330   -0.359827    0.132651
    1.800000    3.464468    2.234613    2.272105   -0.013051    0.051449    0.088045
    1.900000    3.133786    2.037593    1.856049   -0.095618    0.210385   -0.130362
    2.000000    2.388371    1.760593    1.664840   -0.119707    0.161182    0.040179
    2.100000    4.333208    3.296716    1.628150    0.472744    0.637309    0.413817
    2.200000    5.931696    3.453503    1.976078    0.700025    0.674049    0.270392
    2.300000    5.619012    3.257217    1.660136    0.791739    0.408633    0.115565
    2.400000    4.863319    2.370871    1.859846    0.304047    0.189559   -0.141474
    2.500000    5.033794    2.487844    2.067676    0.358747    0.019876   -0.401000
    2.600000    6.364102    4.136344    2.648394   -0.540464    0.206188   -0.618808
    2.700000    5.792341    4.821225    3.128199    0.463602    0.331078   -0.434306
    2.800000    8.424934    8.019502    4.761051    0.240043    0.775866   -0.405322
    2.900000    8.676455    6.147283    5.242103    0.528294    0.089485   -0.214894
    3.000000    7.231634    5.700865    5.241823    0.671728   -0.002836    0.232279
    3.100000    7.687477    6.006948    5.427662    0.316597    0.258852   -0.126818
    3.200000    6.976145    6.547878    5.462990    0.756860    0.716823   -0.243242
    3.300000    6.535811    7.502130    6.189677    0.233830    0.513399   -0.157268
    3.400000    6.006405    7.719460    7.576950    0.873633   -0.097061   -0.146267
    3.500000    5.070868    7.732842    5.743362    0.555595    0.827234   -0.059741
    3.600000    7.175776    9.663873    6.037048    0.446123    1.328319    0.053906
    3.700000    6.508814    7.393034    5.530042    0.409041    0.335346    0.060451
    3.800000    5.293882    7.030246    5.390104    0.072980    0.564372   -0.131130
    3.900000    5.527801    7.160946    5.307837    0.670413    0.753564   -0.063661
    4.000000    5.670808    6.356071    5.083302   -0.024765    0.519975   -0.228747
    4.100000    5.042059    6.751955    5.116610   -0.524628    0.526362   -0.459916
    4.200000    3.757204    6.030391    4.098283   -0.598358    0.100894   -0.112941
    4.300000    3.750230    5.197974    4.054763   -0.134556    0.054748   -0.057641
    4.400000    3.978876    5.227548    4.219596    0.096282    0.250134    0.205354
    4.500000    3.348690    5.297945    4.360744    0.086634    0.070448    0.329608
    4.600000    3.755197    5.186111    4.032381   -0.072053   -0.015369    0.533912
    4.700000    4.583100    5.938169    5.509229   -0.100699    0.175138    0.433973
    4.800000    4.328392    5.407228    5.170446   -0.316820    0.076048    0.225029
    4.900000    4.671817    5.029895    5.034370   -0.222179    0.101233    0.280405
    5.000000    4.589139    4.597487    4.877586   -0.243942    0.162445    0.227277
    5.100000    4.786665    4.529930    5.261432   -0.086628   -0.032760    0.266636
    5.200000    6.446937    5.899343    6.762769   -0.005120    0.187150    0.424966
    5.300000    5.983395    6.390107    6.749418   -0.300955   -0.169992    0.219474
    5.400000    5.948118    5.082541    6.541745    0.018468   -0.137541    0.310412
    5.500000    5.944373    5.490148    6.182471    0.125033   -0.297297    0.158413
    5.600000    6.188573    6.191594    6.345801   -0.110347   -0.221010    0.319964
    5.700000    6.641586    6.011999    7.107589    0.002702   -0.360754    0.935160
    5.800000    7.279820    6.748544    7.227257   -0.174691    0.024011    0.734576
    5.900000    7.335268    6.955576    7.037739   -0.143348    0.199074    0.524779
    6.000000    6.623522    6.636077    6.725005   -0.402968    0.532542    0.424854
    6.100000    7.186709    7.234430    7.660404    0.119512    0.440111    0.603130
    6.200000    7.699146    8.368082    8.592316   -0.307151    0.210754    0.870106
    6.300000    7.400621    7.502534    6.689046   -0.152314    0.571202    0.381979
    6.400000    7.346321    8.724139    7.726554    0.033522    0.103044    0.529778
    6.500000    7.815133    8.153855    8.196466    0.028418   -0.018104    0.434531
    6.600000    7.838089    8.284132    7.957902   -0.091986    0.268844    0.391992
    6.700000    8.553528    9.926005    8.244542   -0.484940    0.351316   -0.168041
    6.800000    7.149816    8.602902    7.217488    0.158871    0.200166    0.071041
    6.900000    7.872590    8.945990    7.078697    0.161537    0.455992    0.293036
    7.000000    8.383327    9.457570    7.583838    0.064260    0.325563    0.055435
    7.100000    7.464044    8.135228    7.399611   -0.218163    0.712633    0.036500
    7.200000    7.548575    8.082696    7.475834    0.172523    0.396848    0.203495
    7.300000    8.454381    8.287714    7.466987    0.203090    0.451660    0.322847
    7.400000    8.269363    8.180758    7.753725    0.213965    0.023701    0.199888
    7.500000    7.596068    8.239288    8.071986    0.167810    0.118977    0.116128
    7.600000    8.286769    8.293444    7.159925    0.655003    0.428763   -0.347114
    7.700000    8.346749    7.313292    7.234961    0.693950   -0.107464   -0.175667
    7.800000    8.206008    6.610109    7.438389    0.493354   -0.038805   -0.298694
    7.900000    8.014806    7.199048    7.387055    0.095078    0.191289    0.142814
    8.000000    8.045191    7.191218    7.491876   -0.079705    0.290052   -0.046908
    8.100000    7.378898    6.473472    6.584814   -0.059436    0.269260   -0.034661
    8.200000    7.301226    6.870935    7.558372    0.039582   -0.169813   -0.085655
    8.300000    7.131736    7.029060    6.499028   -0.327721    0.168391    0.126263
    8.400000    6.780156    6.927718    6.795431   -0.086099    0.353555    0.190666
    8.500000    6.708355    7.021590    7.183130    0.440165    0.214516   -0.060188
    8.600000    6.344374    6.883548    7.014580   -0.030821    0.196727    0.105569
    8.700000    6.405467    6.797616    6.570663   -0.073034    0.109341    0.147069
    8.800000    6.804252    7.409828    6.957624   -0.258726    0.013350    0.072364
    8.900000    5.730993    6.618201    6.562244    0.068989   -0.183790   -0.124684
    9.000000    6.150835    6.664594    6.807943    0.062968   -0.062457    0.145669
    9.100000    6.097732    5.916479    6.516318   -0.031248   -0.307215    0.272342
    9.200000    5.711086    5.547457    6.423382    0.100000   -0.171916    0.345274
    9.300000    5.820447    5.601812    5.963921   -0.003270   -0.204136    0.263593
    9.400000    5.217452    5.403825    5.817080   -0.139390   -0.159669    0.049273
    9.500000    5.944075    5.562449    5.874754   -0.277773   -0.072701    0.035445
    9.600000    5.281776    5.243727    5.374473   -0.055676   -0.212947    0.060598
    9.700000    5.267502    5.325761    5.569413   -0.123558   -0.268840   -0.019524
    9.800000    5.431209    5.469713    5.333881   -0.281345   -0.353984    0.019665
    9.900000    5.116310    5.031219    4.946233   -0.126517   -0.200711   -0.111855
   10.000000    5.495882    5.375490    5.218122   -0.008176   -0.356967   -0.130968
   10.100000    5.225422    5.521915    5.112661   -0.186629   -0.276268    0.103029
   10.200000    5.024688    5.367040    5.006627    0.090183   -0.158519    0.154354
   10.300000    5.035623    4.902863    4.723376    0.055659   -0.087293    0.271201
   10.500000    5.159781    5.370614    5.045850    0.090057    0.087287    0.033008
   11.000000    5.262640    4.585406    4.384361   -0.028732    0.023860   -0.007138
   11.500000    4.241360    4.145473    4.046678    0.064187   -0.274885   -0.274435
   12.000000    3.513295    3.419467    4.352881   -0.023206   -0.274625   -0.048893
   12.500000    2.826686    2.557549    3.382372   -0.039343   -0.357910   -0.065054
   13.000000    2.474161    2.236120    2.909057   -0.063456   -0.259429   -0.168837
   13.500000    2.201250    2.084593    2.822291   -0.104356   -0.103624   -0.110677
   14.000000    1.891837    1.930287    2.231830    0.007650   -0.077520   -0.004228
   14.500000    1.790619    1.812763    2.045186   -0.025022   -0.055525   -0.066241
   15.000000    1.601932    1.666135    1.660776    0.037829    0.025654   -0.015933
   15.500000    1.512176    1.581467    1.597044   -0.016592   -0.000119   -0.006631
   16.000000    1.303726    1.443080    1.321606    0.013232    0.014234    0.012623
   16.500000    1.268232    1.271893    1.252322    0.054312   -0.027727   -0.089761
   17.000000    0.999986    1.039852    1.087435    0.001012   -0.030723    0.006403
   17.500000    0.881985    1.053989    0.968751   -0.012100    0.007658    0.020936
   18.000000    0.830634    0.970349    0.939264    0.010545    0.003903    0.022568
   18.500000    0.706483    0.795264    0.799013   -0.009118   -0.030956   -0.007479
   19.000000    0.671918    0.751171    0.748142    0.004019    0.026859    0.009450
   19.500000    0.676469    0.653241    0.667171   -0.004343    0.021009    0.013345
   20.000000    0.612544    0.613655    0.625551    0.003877    0.011588   -0.010202
   20.500000    0.547437    0.560446    0.543731    0.009620   -0.008342   -0.014279
   21.000000    0.486533    0.499544    0.507989   -0.002790   -0.013087   -0.000640
```

Every transition under 30 eV was moved up by the 0.343 eV that brings the gap to HSE06's, with its dipole kept, and ε₁ was found again. That takes the mean static permittivity from 16.20 to 13.31, with principal values from 9.45 to 20.06.

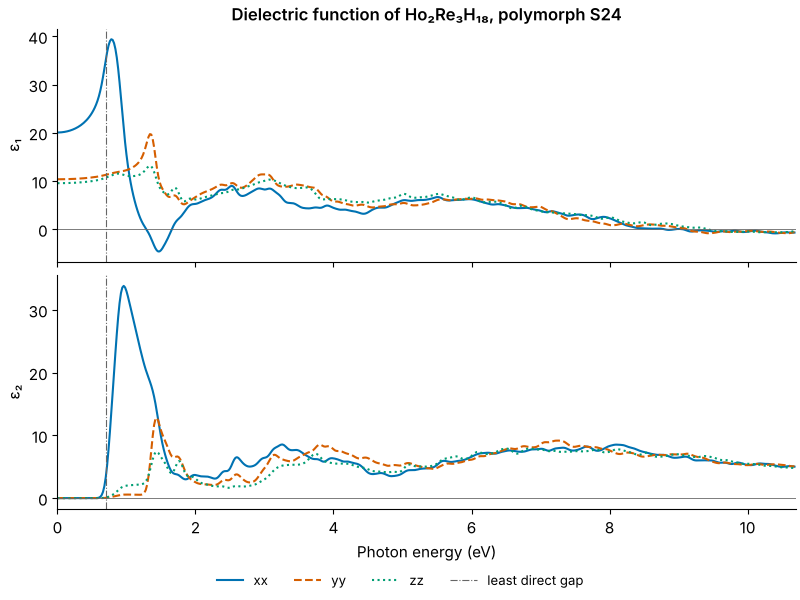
The real (top) and imaginary (bottom) diagonal parts of the dielectric tensor from independent transitions in r²SCAN+rVV10, moved up by 0.34 eV to HSE06's gap, smoothed by 0.05 eV.

The table gives the tensor that results, in the axes above, each value as a mean over 0.02 eV. The complex index is n + ik = √ε, the absorption coefficient is α = 4πk/λ, and the reflectance face on is |(√ε − 1)/(√ε + 1)|². In the table n, k and α are those of the mean of the tensor's diagonal, and R is the mean over its three principal polarisations.

| Energy (eV) | ε₁ xx | ε₁ yy | ε₁ zz | ε₁ xy | ε₁ xz | ε₁ yz | ε₂ xx | ε₂ yy | ε₂ zz | ε₂ xy | ε₂ xz | ε₂ yz | n | k | α (1/µm) | R (%) |
| --- | --- | --- | --- | --- | --- | --- | --- | --- | --- | --- | --- | --- | --- | --- | --- | --- |
| 0.0 | 20.03 | 10.36 | 9.54 | 0.39 | -0.33 | 0.26 | 0.00 | 0.00 | 0.00 | 0.00 | 0.00 | 0.00 | 3.649 | 0.000 | 0.00 | 31.3 |
| 0.1 | 20.15 | 10.37 | 9.56 | 0.39 | -0.33 | 0.26 | 0.00 | 0.00 | 0.00 | 0.00 | 0.00 | 0.00 | 3.655 | 0.000 | 0.00 | 31.4 |
| 0.2 | 20.51 | 10.41 | 9.60 | 0.40 | -0.34 | 0.26 | 0.00 | 0.00 | 0.00 | 0.00 | 0.00 | 0.00 | 3.675 | 0.000 | 0.00 | 31.6 |
| 0.3 | 21.17 | 10.48 | 9.68 | 0.41 | -0.37 | 0.26 | 0.00 | 0.00 | 0.00 | 0.00 | 0.00 | 0.00 | 3.711 | 0.000 | 0.00 | 31.8 |
| 0.4 | 22.23 | 10.59 | 9.79 | 0.43 | -0.41 | 0.26 | 0.00 | 0.00 | 0.00 | 0.00 | 0.00 | 0.00 | 3.769 | 0.000 | 0.00 | 32.3 |
| 0.5 | 23.96 | 10.74 | 9.96 | 0.45 | -0.48 | 0.26 | 0.00 | 0.00 | 0.00 | 0.00 | 0.00 | 0.00 | 3.858 | 0.000 | 0.00 | 33.0 |
| 0.6 | 27.01 | 10.94 | 10.21 | 0.50 | -0.61 | 0.25 | 0.00 | 0.00 | 0.00 | 0.00 | 0.00 | 0.00 | 4.007 | 0.000 | 0.00 | 34.0 |
| 0.7 | 35.27 | 11.27 | 10.68 | 0.59 | -0.98 | 0.21 | 0.45 | 0.00 | 0.01 | -0.01 | -0.03 | 0.00 | 4.367 | 0.018 | 0.13 | 36.0 |
| 0.8 | 40.63 | 11.65 | 11.27 | 0.73 | -1.17 | 0.15 | 17.00 | 0.23 | 0.48 | 0.20 | -0.80 | -0.06 | 4.646 | 0.635 | 5.15 | 38.1 |
| 0.9 | 32.13 | 11.97 | 11.71 | 0.70 | -0.73 | 0.08 | 34.01 | 0.51 | 1.60 | 0.35 | -1.43 | -0.32 | 4.514 | 1.333 | 12.16 | 39.7 |
| 1.0 | 14.35 | 12.20 | 11.04 | 0.44 | 0.02 | 0.39 | 33.26 | 0.57 | 2.02 | 0.46 | -1.45 | -0.44 | 3.863 | 1.547 | 15.68 | 39.2 |
| 1.1 | 6.59 | 12.83 | 10.98 | 0.37 | 0.40 | 0.62 | 28.42 | 0.55 | 2.09 | 0.38 | -1.28 | -0.47 | 3.509 | 1.475 | 16.45 | 39.1 |
| 1.2 | 2.02 | 14.07 | 11.26 | 0.39 | 0.71 | 0.92 | 23.69 | 0.52 | 2.16 | 0.30 | -1.11 | -0.48 | 3.300 | 1.332 | 16.20 | 39.5 |
| 1.3 | -0.01 | 17.38 | 12.61 | 0.56 | 1.21 | 1.52 | 19.36 | 0.50 | 2.28 | 0.20 | -0.87 | -0.51 | 3.348 | 1.102 | 14.53 | 40.9 |
| 1.4 | -3.46 | 19.66 | 13.11 | 0.75 | 1.30 | 2.60 | 16.97 | 17.82 | 8.40 | 1.62 | -0.26 | 2.32 | 3.685 | 1.953 | 27.71 | 46.8 |
| 1.5 | -4.91 | 9.19 | 8.54 | 0.29 | 1.23 | 1.13 | 8.92 | 8.76 | 5.24 | 0.63 | 0.53 | 1.69 | 2.552 | 1.497 | 22.76 | 39.5 |
| 1.6 | -2.22 | 5.80 | 6.13 | -0.34 | 0.30 | -1.36 | 5.36 | 8.23 | 4.71 | 1.22 | 0.81 | 2.56 | 2.252 | 1.354 | 21.96 | 33.9 |
| 1.7 | 1.98 | 8.08 | 9.71 | -1.19 | -0.27 | -2.46 | 3.51 | 5.72 | 3.57 | 0.48 | 0.49 | 0.71 | 2.687 | 0.794 | 13.67 | 25.8 |
| 1.8 | 2.63 | 4.65 | 4.34 | -0.39 | 0.35 | 0.51 | 3.03 | 5.58 | 5.52 | 0.07 | -0.16 | -1.18 | 2.233 | 1.055 | 19.25 | 22.5 |
| 1.9 | 4.97 | 5.75 | 6.83 | -0.28 | 0.19 | -0.05 | 2.85 | 3.15 | 3.36 | -0.14 | 0.03 | -0.43 | 2.498 | 0.625 | 12.03 | 20.8 |
| 2.0 | 4.89 | 6.61 | 5.81 | 0.06 | 0.16 | 0.49 | 3.87 | 2.49 | 3.25 | -0.34 | 0.14 | -0.55 | 2.487 | 0.645 | 13.07 | 21.3 |
| 2.1 | 5.90 | 7.60 | 6.62 | 0.33 | 0.04 | 0.75 | 3.52 | 2.23 | 2.32 | -0.17 | 0.16 | -0.15 | 2.639 | 0.509 | 10.84 | 22.0 |
| 2.2 | 6.24 | 8.03 | 6.80 | 0.26 | 0.00 | 0.62 | 3.50 | 2.13 | 2.03 | -0.05 | -0.04 | 0.22 | 2.692 | 0.475 | 10.59 | 22.4 |
| 2.3 | 7.14 | 8.62 | 7.22 | 0.51 | 0.31 | 0.55 | 2.91 | 2.01 | 1.87 | -0.12 | -0.05 | 0.19 | 2.797 | 0.405 | 9.44 | 23.3 |
| 2.4 | 8.37 | 9.53 | 7.50 | 0.53 | 0.18 | 0.56 | 5.13 | 3.30 | 2.16 | 0.78 | 0.58 | 0.78 | 2.970 | 0.594 | 14.46 | 26.3 |
| 2.5 | 9.50 | 9.51 | 8.13 | 0.61 | -0.12 | 0.37 | 3.42 | 1.97 | 1.33 | -0.04 | 0.16 | 0.26 | 3.030 | 0.370 | 9.37 | 26.0 |
| 2.6 | 7.03 | 8.49 | 7.98 | -0.04 | -0.36 | -0.11 | 7.90 | 4.60 | 2.09 | 1.45 | 0.24 | 0.77 | 2.920 | 0.833 | 21.94 | 28.0 |
| 2.7 | 6.87 | 8.53 | 8.58 | -0.40 | -0.37 | -0.09 | 5.59 | 2.91 | 1.86 | 0.58 | -0.14 | 0.33 | 2.890 | 0.598 | 16.35 | 26.0 |
| 2.8 | 7.98 | 9.89 | 9.06 | -0.12 | -0.37 | 0.02 | 4.98 | 2.57 | 2.00 | 0.40 | -0.19 | 0.11 | 3.041 | 0.523 | 14.85 | 27.1 |
| 2.9 | 8.86 | 11.43 | 9.71 | -0.47 | -0.23 | 0.35 | 5.31 | 2.86 | 2.26 | -0.21 | -0.52 | 0.05 | 3.208 | 0.542 | 15.94 | 29.0 |
| 3.0 | 7.62 | 10.97 | 9.96 | 0.75 | 0.21 | 0.34 | 6.63 | 4.75 | 2.98 | -0.34 | -0.66 | 0.33 | 3.175 | 0.754 | 22.92 | 30.0 |
| 3.1 | 9.34 | 11.59 | 10.58 | 0.11 | 0.27 | 0.36 | 7.96 | 7.10 | 4.09 | 0.39 | -0.45 | 0.79 | 3.376 | 0.946 | 29.72 | 32.8 |
| 3.2 | 7.64 | 8.77 | 9.77 | 0.27 | 0.39 | -0.24 | 7.77 | 6.15 | 4.97 | 0.66 | -0.19 | 0.26 | 3.121 | 1.009 | 32.71 | 30.9 |
| 3.3 | 4.56 | 8.65 | 8.93 | 0.23 | 0.55 | 0.05 | 8.20 | 5.99 | 5.20 | 0.40 | -0.01 | 0.08 | 2.932 | 1.102 | 36.86 | 30.6 |
| 3.4 | 5.43 | 8.90 | 8.53 | -0.13 | 0.02 | 0.39 | 7.53 | 5.67 | 5.30 | 0.42 | -0.03 | 0.03 | 2.951 | 1.045 | 36.01 | 29.9 |
| 3.5 | 4.59 | 9.15 | 8.54 | 0.14 | 0.10 | 0.48 | 8.11 | 6.82 | 5.24 | 0.56 | -0.32 | 0.68 | 2.954 | 1.138 | 40.38 | 30.9 |
| 3.6 | 4.41 | 9.14 | 8.75 | -0.40 | 0.28 | -0.01 | 6.86 | 7.13 | 5.54 | 0.69 | -0.18 | 0.77 | 2.942 | 1.106 | 40.37 | 30.4 |
| 3.7 | 4.39 | 8.58 | 8.21 | 0.29 | 0.36 | -0.12 | 5.83 | 7.05 | 6.87 | 0.45 | -0.30 | -0.03 | 2.890 | 1.139 | 42.70 | 29.7 |
| 3.8 | 4.11 | 7.56 | 5.89 | -0.49 | 0.40 | 0.73 | 6.73 | 9.74 | 6.69 | 0.63 | -0.10 | 0.94 | 2.787 | 1.385 | 53.33 | 31.2 |
| 3.9 | 5.79 | 7.82 | 6.60 | -0.47 | 0.38 | 0.40 | 5.87 | 7.89 | 5.66 | 0.80 | 0.07 | 0.78 | 2.835 | 1.141 | 45.12 | 29.0 |
| 4.0 | 4.40 | 5.34 | 6.34 | -0.65 | 0.27 | -0.50 | 6.13 | 7.26 | 5.38 | 0.32 | 0.20 | 0.54 | 2.608 | 1.200 | 48.64 | 28.1 |
| 4.1 | 3.75 | 5.55 | 6.23 | -0.54 | 0.13 | -0.08 | 6.15 | 8.03 | 5.58 | 0.41 | -0.13 | 0.78 | 2.603 | 1.265 | 52.58 | 28.8 |
| 4.2 | 4.25 | 5.32 | 5.95 | -0.25 | 0.35 | -0.11 | 6.46 | 7.08 | 5.73 | 0.31 | 0.04 | 0.61 | 2.590 | 1.240 | 52.77 | 28.3 |
| 4.3 | 3.94 | 4.59 | 5.66 | -1.05 | 0.16 | -0.48 | 5.34 | 6.44 | 5.16 | 0.24 | -0.21 | 0.63 | 2.459 | 1.148 | 50.05 | 26.4 |
| 4.4 | 3.22 | 5.34 | 5.84 | -0.91 | 0.21 | -0.44 | 5.22 | 6.11 | 4.75 | -0.14 | -0.24 | 0.46 | 2.448 | 1.094 | 48.79 | 25.7 |
| 4.5 | 3.43 | 4.52 | 5.27 | -0.47 | 0.56 | -0.61 | 3.79 | 6.54 | 4.74 | -0.41 | -0.26 | 0.22 | 2.354 | 1.066 | 48.63 | 23.9 |
| 4.6 | 4.28 | 4.38 | 5.88 | 0.00 | 0.52 | -0.37 | 3.86 | 5.83 | 4.46 | -0.26 | -0.06 | -0.05 | 2.410 | 0.979 | 45.64 | 23.5 |
| 4.7 | 4.45 | 4.70 | 6.09 | 0.03 | 0.76 | -0.25 | 4.17 | 5.69 | 4.27 | -0.19 | -0.09 | 0.35 | 2.450 | 0.961 | 45.78 | 23.8 |
| 4.8 | 4.61 | 5.17 | 6.46 | -0.13 | 0.67 | -0.42 | 3.42 | 5.02 | 3.93 | 0.11 | 0.25 | 0.16 | 2.471 | 0.834 | 40.57 | 22.5 |
| 4.9 | 5.40 | 5.14 | 6.41 | -0.25 | 0.52 | -0.31 | 3.56 | 5.34 | 4.15 | 0.05 | 0.63 | 0.13 | 2.528 | 0.860 | 42.72 | 23.4 |
| 5.0 | 6.19 | 5.77 | 7.67 | -0.34 | 0.23 | -0.22 | 3.74 | 4.94 | 3.89 | -0.06 | 0.57 | 0.18 | 2.675 | 0.783 | 39.69 | 24.3 |
| 5.1 | 5.71 | 5.07 | 6.50 | -0.44 | 0.17 | -0.17 | 4.50 | 5.62 | 5.51 | -0.21 | 0.17 | 0.03 | 2.601 | 1.002 | 51.80 | 25.6 |
| 5.2 | 6.05 | 4.91 | 6.52 | -0.14 | 0.22 | -0.24 | 4.43 | 5.12 | 4.97 | -0.30 | 0.35 | 0.20 | 2.589 | 0.935 | 49.29 | 24.8 |
| 5.3 | 5.92 | 4.93 | 6.42 | -0.12 | 0.16 | -0.17 | 4.76 | 4.96 | 5.10 | -0.17 | 0.33 | 0.01 | 2.583 | 0.956 | 51.38 | 24.9 |
| 5.4 | 6.30 | 5.47 | 7.03 | 0.02 | 0.21 | -0.40 | 4.90 | 4.90 | 5.05 | -0.22 | 0.26 | 0.15 | 2.669 | 0.928 | 50.78 | 25.5 |
| 5.5 | 6.96 | 6.35 | 7.47 | -0.09 | 0.26 | -0.29 | 4.98 | 4.59 | 5.10 | 0.02 | 0.12 | 0.04 | 2.776 | 0.881 | 49.12 | 26.1 |
| 5.6 | 6.00 | 6.29 | 6.96 | -0.25 | 0.12 | -0.31 | 6.01 | 5.06 | 6.21 | -0.16 | 0.27 | -0.11 | 2.742 | 1.050 | 59.61 | 27.4 |
| 5.7 | 5.90 | 5.64 | 6.60 | 0.10 | 0.32 | -0.25 | 5.63 | 5.37 | 6.42 | -0.25 | 0.07 | -0.16 | 2.686 | 1.081 | 62.45 | 27.1 |
| 5.8 | 6.01 | 6.09 | 5.95 | 0.06 | 0.28 | -0.16 | 6.03 | 5.96 | 7.21 | -0.03 | 0.27 | -0.24 | 2.720 | 1.176 | 69.15 | 28.5 |
| 5.9 | 6.30 | 6.60 | 6.43 | -0.16 | 0.49 | 0.05 | 6.06 | 5.91 | 6.10 | -0.07 | 0.28 | -0.40 | 2.763 | 1.090 | 65.18 | 28.0 |
| 6.0 | 6.36 | 6.13 | 6.85 | -0.13 | 0.71 | 0.05 | 6.53 | 5.88 | 6.35 | -0.01 | 0.51 | -0.25 | 2.777 | 1.126 | 68.47 | 28.4 |
| 6.1 | 5.96 | 6.52 | 5.70 | -0.07 | 0.09 | 0.53 | 7.08 | 6.92 | 7.63 | -0.20 | 0.80 | -0.06 | 2.782 | 1.296 | 80.15 | 30.4 |
| 6.2 | 5.52 | 6.34 | 5.66 | -0.12 | -0.04 | 0.40 | 7.18 | 6.46 | 6.77 | -0.10 | 0.60 | -0.11 | 2.720 | 1.250 | 78.54 | 29.4 |
| 6.3 | 4.94 | 5.78 | 5.42 | -0.20 | 0.00 | 0.55 | 7.20 | 7.26 | 7.15 | 0.03 | 0.57 | 0.21 | 2.680 | 1.343 | 85.78 | 30.2 |
| 6.4 | 5.54 | 6.11 | 5.89 | 0.18 | 0.08 | 0.14 | 7.63 | 7.81 | 8.25 | 0.00 | 0.64 | 0.53 | 2.799 | 1.411 | 91.50 | 31.8 |
| 6.5 | 5.14 | 5.98 | 5.30 | -0.04 | 0.01 | -0.10 | 7.60 | 7.86 | 7.86 | -0.43 | 0.64 | 0.79 | 2.737 | 1.420 | 93.56 | 31.4 |
| 6.6 | 4.42 | 4.99 | 3.95 | 0.15 | -0.48 | -0.01 | 7.63 | 7.81 | 7.33 | -0.03 | 0.73 | 0.61 | 2.574 | 1.473 | 98.57 | 31.1 |
| 6.7 | 4.34 | 5.40 | 5.14 | 0.13 | -0.23 | -0.39 | 7.38 | 8.04 | 7.14 | 0.00 | 0.50 | 0.30 | 2.643 | 1.423 | 96.61 | 30.9 |
| 6.8 | 4.52 | 4.36 | 4.56 | 0.03 | -0.32 | -0.18 | 7.47 | 8.00 | 7.87 | -0.03 | 0.54 | -0.04 | 2.594 | 1.500 | 103.37 | 31.6 |
| 6.9 | 3.97 | 4.45 | 3.87 | 0.02 | -0.49 | 0.13 | 7.79 | 7.96 | 7.62 | -0.15 | 0.48 | 0.11 | 2.539 | 1.534 | 107.27 | 31.8 |
| 7.0 | 4.00 | 5.07 | 3.79 | -0.11 | -0.63 | -0.01 | 7.83 | 8.28 | 7.58 | -0.19 | 0.03 | 0.24 | 2.576 | 1.533 | 108.74 | 32.0 |
| 7.1 | 3.33 | 3.68 | 3.37 | 0.60 | -0.19 | -0.06 | 7.21 | 8.64 | 7.29 | -0.16 | 0.02 | -0.04 | 2.441 | 1.580 | 113.72 | 31.9 |
| 7.2 | 3.65 | 3.40 | 3.35 | 0.32 | -0.12 | 0.13 | 8.18 | 9.43 | 7.86 | 0.09 | 0.17 | 0.24 | 2.514 | 1.689 | 123.23 | 33.8 |
| 7.3 | 3.36 | 2.79 | 3.33 | -0.02 | -0.40 | 0.04 | 7.96 | 9.24 | 7.28 | 0.46 | 0.22 | 0.13 | 2.440 | 1.671 | 123.67 | 33.2 |
| 7.4 | 2.41 | 1.81 | 3.05 | 0.01 | -0.21 | 0.05 | 7.54 | 8.29 | 7.19 | -0.17 | 0.08 | 0.54 | 2.288 | 1.677 | 125.78 | 32.8 |
| 7.5 | 3.02 | 2.25 | 3.10 | 0.53 | -0.12 | -0.33 | 7.48 | 7.97 | 7.38 | -0.16 | 0.09 | 0.52 | 2.334 | 1.631 | 123.95 | 32.3 |
| 7.6 | 3.07 | 1.82 | 2.81 | 0.25 | -0.23 | -0.41 | 7.79 | 8.40 | 7.28 | 0.34 | 0.31 | 0.36 | 2.324 | 1.683 | 129.66 | 33.1 |
| 7.7 | 2.15 | 1.62 | 2.81 | 0.19 | -0.28 | -0.45 | 8.39 | 8.14 | 7.56 | 0.06 | 0.18 | 0.04 | 2.293 | 1.752 | 136.72 | 34.2 |
| 7.8 | 2.26 | 1.59 | 2.77 | 0.22 | -0.41 | -0.24 | 7.07 | 8.10 | 7.71 | -0.01 | 0.18 | 0.09 | 2.253 | 1.693 | 133.88 | 33.1 |
| 7.9 | 2.58 | 1.24 | 1.85 | 0.40 | -0.56 | -0.20 | 7.54 | 7.34 | 6.91 | 0.53 | -0.09 | 0.19 | 2.167 | 1.676 | 134.16 | 32.6 |
| 8.0 | 2.01 | 0.51 | 2.10 | 0.08 | -0.25 | -0.49 | 8.26 | 7.44 | 7.25 | 0.56 | -0.11 | -0.01 | 2.162 | 1.770 | 143.54 | 34.3 |
| 8.1 | 1.48 | 0.71 | 2.13 | -0.37 | -0.10 | -0.16 | 8.78 | 7.27 | 8.47 | 0.95 | -0.33 | 0.00 | 2.207 | 1.853 | 152.11 | 35.6 |
| 8.2 | 1.16 | 1.48 | 1.74 | -0.64 | 0.13 | 0.05 | 8.90 | 7.35 | 7.73 | 0.40 | 0.04 | -0.07 | 2.189 | 1.826 | 151.73 | 35.1 |
| 8.3 | 0.72 | 0.83 | 1.25 | -0.42 | -0.24 | -0.17 | 8.20 | 7.30 | 7.36 | -0.12 | 0.05 | 0.51 | 2.075 | 1.837 | 154.51 | 35.3 |
| 8.4 | 0.15 | 0.40 | 1.24 | -0.21 | -0.09 | -0.39 | 7.66 | 6.84 | 6.72 | 0.06 | -0.03 | 0.41 | 1.962 | 1.803 | 153.47 | 34.7 |
| 8.5 | 0.29 | 1.00 | 1.69 | -0.19 | -0.06 | -0.51 | 7.32 | 6.36 | 7.25 | 0.01 | -0.11 | 0.03 | 2.005 | 1.739 | 149.86 | 33.6 |
| 8.6 | 0.07 | 1.00 | 0.55 | -0.29 | 0.15 | 0.03 | 6.84 | 6.54 | 6.91 | -0.21 | -0.12 | -0.01 | 1.914 | 1.767 | 154.06 | 34.1 |
| 8.7 | 0.01 | 0.76 | 1.22 | 0.03 | -0.03 | -0.10 | 6.64 | 6.82 | 6.44 | -0.08 | 0.07 | 0.31 | 1.914 | 1.733 | 152.80 | 33.5 |
| 8.8 | -0.15 | 0.69 | 1.28 | 0.19 | -0.19 | -0.32 | 6.96 | 6.60 | 6.51 | 0.20 | -0.13 | 0.28 | 1.914 | 1.748 | 155.92 | 33.8 |
| 8.9 | -0.29 | 0.40 | 1.03 | -0.47 | 0.08 | -0.46 | 6.41 | 7.06 | 6.95 | 0.35 | 0.09 | 0.29 | 1.897 | 1.794 | 161.83 | 34.8 |
| 9.0 | 0.12 | 0.36 | 0.62 | -0.24 | 0.01 | -0.56 | 6.52 | 7.09 | 7.29 | -0.07 | 0.10 | 0.30 | 1.916 | 1.817 | 165.79 | 35.1 |
| 9.1 | 0.04 | 0.50 | 0.72 | -0.22 | -0.02 | -0.56 | 6.86 | 7.24 | 6.94 | -0.26 | -0.05 | 0.03 | 1.930 | 1.817 | 167.62 | 35.2 |
| 9.2 | -0.66 | -0.43 | 0.34 | 0.03 | -0.12 | -0.64 | 5.98 | 6.72 | 6.52 | 0.01 | 0.03 | -0.02 | 1.755 | 1.825 | 170.17 | 35.9 |
| 9.3 | -0.24 | -0.46 | 0.50 | -0.11 | 0.06 | -0.49 | 6.06 | 6.39 | 6.33 | 0.22 | 0.17 | -0.16 | 1.760 | 1.779 | 167.66 | 34.9 |
| 9.4 | -0.28 | -0.95 | -0.05 | -0.18 | 0.05 | -0.49 | 5.85 | 6.26 | 6.77 | -0.06 | 0.29 | -0.25 | 1.715 | 1.835 | 174.79 | 36.3 |
| 9.5 | -0.42 | -0.76 | -0.18 | -0.07 | -0.02 | -0.29 | 6.24 | 5.84 | 6.64 | 0.05 | 0.20 | -0.31 | 1.703 | 1.832 | 176.36 | 36.2 |
| 9.6 | -0.42 | -0.48 | -0.42 | -0.20 | -0.22 | -0.28 | 5.48 | 5.47 | 6.01 | -0.01 | 0.27 | -0.14 | 1.617 | 1.748 | 170.07 | 34.7 |
| 9.7 | -0.65 | -0.67 | -0.44 | -0.27 | -0.37 | -0.22 | 5.82 | 5.89 | 6.33 | -0.06 | 0.21 | -0.25 | 1.652 | 1.821 | 179.02 | 36.2 |
| 9.8 | -0.05 | -0.45 | -0.49 | -0.16 | -0.21 | -0.21 | 5.26 | 5.27 | 5.60 | -0.31 | 0.00 | -0.06 | 1.589 | 1.691 | 167.95 | 33.6 |
| 9.9 | -0.72 | -0.57 | -0.71 | 0.02 | -0.21 | -0.33 | 5.53 | 5.29 | 5.33 | -0.17 | 0.15 | -0.26 | 1.543 | 1.746 | 175.16 | 35.2 |
| 10.0 | -0.52 | -0.39 | -0.46 | -0.10 | -0.28 | -0.28 | 5.29 | 5.18 | 5.55 | -0.15 | 0.05 | -0.14 | 1.565 | 1.705 | 172.82 | 34.1 |
| 10.1 | -0.23 | -0.23 | -0.46 | -0.15 | -0.22 | -0.27 | 5.28 | 5.52 | 5.46 | -0.11 | -0.01 | -0.32 | 1.600 | 1.693 | 173.36 | 33.6 |
| 10.2 | -0.76 | -0.71 | -0.77 | 0.12 | -0.24 | -0.08 | 5.71 | 5.36 | 5.30 | -0.36 | -0.05 | -0.29 | 1.542 | 1.768 | 182.80 | 35.7 |
| 10.3 | -0.53 | -0.41 | -0.52 | 0.08 | -0.05 | -0.19 | 5.64 | 5.42 | 5.22 | 0.04 | -0.17 | -0.31 | 1.575 | 1.723 | 179.85 | 34.4 |
| 10.4 | -0.74 | -0.45 | -0.52 | -0.02 | 0.09 | -0.09 | 5.14 | 5.47 | 5.08 | -0.17 | 0.06 | -0.21 | 1.532 | 1.708 | 180.00 | 34.3 |
| 10.5 | -0.68 | -0.64 | -0.53 | 0.22 | -0.02 | 0.03 | 4.86 | 5.25 | 4.81 | -0.03 | 0.09 | -0.18 | 1.482 | 1.677 | 178.44 | 33.9 |
| 10.6 | -0.71 | -0.98 | -0.72 | 0.13 | -0.10 | 0.05 | 5.15 | 5.06 | 4.75 | -0.03 | 0.29 | -0.12 | 1.457 | 1.711 | 183.83 | 35.0 |
| 11.0 | -1.09 | -1.26 | -0.83 | 0.03 | -0.40 | -0.36 | 5.20 | 5.15 | 4.77 | 0.03 | -0.09 | 0.00 | 1.430 | 1.762 | 196.50 | 36.6 |
| 11.5 | -1.38 | -1.66 | -0.77 | -0.01 | -0.14 | -0.20 | 4.48 | 4.08 | 4.07 | 0.08 | -0.11 | -0.06 | 1.250 | 1.683 | 196.19 | 36.7 |
| 12.0 | -1.78 | -1.49 | -0.65 | -0.19 | 0.05 | -0.22 | 4.08 | 3.88 | 3.98 | -0.14 | -0.14 | -0.15 | 1.201 | 1.658 | 201.64 | 36.9 |
| 12.5 | -1.86 | -1.88 | -1.26 | 0.00 | -0.07 | -0.16 | 3.33 | 3.35 | 3.87 | -0.06 | 0.01 | -0.26 | 1.055 | 1.667 | 211.20 | 40.1 |
| 13.0 | -1.82 | -1.83 | -1.58 | -0.04 | -0.11 | 0.03 | 2.86 | 2.44 | 3.43 | -0.14 | 0.01 | -0.39 | 0.909 | 1.602 | 211.08 | 42.1 |
| 13.5 | -1.66 | -1.37 | -1.67 | 0.06 | 0.00 | 0.25 | 2.37 | 2.23 | 2.98 | -0.04 | -0.18 | -0.26 | 0.838 | 1.507 | 206.14 | 40.7 |
| 14.0 | -1.28 | -1.07 | -1.35 | -0.03 | 0.01 | 0.16 | 1.98 | 2.01 | 2.57 | -0.07 | -0.04 | -0.11 | 0.799 | 1.367 | 194.00 | 37.5 |
| 14.5 | -1.05 | -0.86 | -1.25 | -0.02 | 0.03 | 0.19 | 1.88 | 2.01 | 2.14 | 0.01 | -0.02 | -0.10 | 0.779 | 1.289 | 189.48 | 35.3 |
| 15.0 | -1.11 | -0.97 | -1.23 | 0.08 | -0.01 | 0.12 | 1.70 | 1.68 | 1.79 | 0.04 | 0.02 | 0.00 | 0.687 | 1.255 | 190.77 | 37.8 |
| 15.5 | -1.01 | -0.88 | -1.19 | 0.01 | 0.03 | 0.06 | 1.60 | 1.68 | 1.70 | 0.01 | -0.04 | -0.02 | 0.680 | 1.220 | 191.68 | 36.9 |
| 16.0 | -0.86 | -0.83 | -0.92 | 0.04 | 0.01 | 0.05 | 1.47 | 1.46 | 1.43 | 0.02 | -0.06 | -0.05 | 0.642 | 1.132 | 183.59 | 35.4 |
| 16.5 | -0.82 | -0.80 | -0.87 | 0.01 | -0.01 | 0.02 | 1.36 | 1.36 | 1.24 | 0.04 | -0.01 | 0.03 | 0.603 | 1.093 | 182.74 | 36.0 |
| 17.0 | -0.82 | -0.70 | -0.72 | -0.04 | 0.03 | 0.01 | 1.13 | 1.15 | 1.20 | -0.01 | -0.03 | -0.03 | 0.563 | 1.031 | 177.65 | 35.8 |
| 17.5 | -0.67 | -0.57 | -0.58 | -0.04 | 0.06 | 0.04 | 0.99 | 1.05 | 1.05 | -0.01 | 0.00 | -0.03 | 0.542 | 0.950 | 168.46 | 33.9 |
| 18.0 | -0.54 | -0.58 | -0.59 | 0.01 | 0.03 | 0.04 | 0.90 | 1.05 | 1.01 | -0.01 | 0.02 | 0.01 | 0.534 | 0.924 | 168.64 | 33.4 |
| 18.5 | -0.47 | -0.51 | -0.50 | 0.02 | -0.01 | 0.04 | 0.83 | 0.93 | 0.95 | -0.02 | 0.01 | 0.02 | 0.518 | 0.873 | 163.73 | 32.5 |
| 19.0 | -0.36 | -0.41 | -0.44 | -0.01 | -0.01 | 0.03 | 0.77 | 0.84 | 0.83 | 0.00 | 0.01 | 0.02 | 0.500 | 0.810 | 156.00 | 31.2 |
| 19.5 | -0.30 | -0.37 | -0.36 | -0.01 | 0.00 | 0.01 | 0.68 | 0.76 | 0.74 | -0.01 | 0.02 | 0.01 | 0.480 | 0.758 | 149.80 | 30.6 |
| 20.0 | -0.24 | -0.27 | -0.28 | -0.01 | -0.02 | 0.01 | 0.65 | 0.67 | 0.68 | 0.01 | 0.03 | 0.01 | 0.477 | 0.699 | 141.74 | 28.6 |
| 20.5 | -0.21 | -0.19 | -0.20 | 0.00 | -0.02 | 0.00 | 0.59 | 0.60 | 0.60 | -0.02 | 0.00 | 0.01 | 0.463 | 0.645 | 133.96 | 27.6 |
| 21.0 | -0.15 | -0.15 | -0.14 | -0.01 | -0.01 | 0.02 | 0.51 | 0.55 | 0.53 | -0.01 | -0.01 | 0.02 | 0.448 | 0.590 | 125.57 | 26.8 |
| 21.5 | -0.07 | -0.13 | -0.09 | -0.01 | -0.01 | 0.02 | 0.52 | 0.52 | 0.52 | 0.00 | -0.01 | 0.00 | 0.466 | 0.558 | 121.67 | 24.2 |

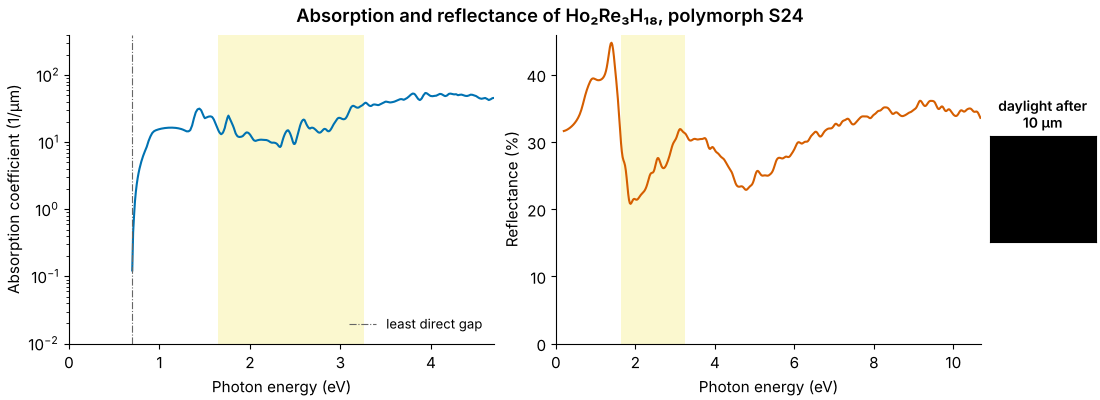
The absorption coefficient of the mean permittivity (left), and the reflectance face on as a mean over polarisations, smoothed by 0.05 eV (middle), moved up by 0.34 eV to HSE06's gap. Yellow marks the visible range. The square is the colour of daylight after 10 µm of the crystal, with no loss to reflection.

Daylight that has passed 10 µm of the crystal has the CIELAB coordinates L* 0, a* 0, b* 0, which is black. With no shift it has L* 0, a* 0, b* 0, which is black. Daylight and the eye are the CIE's standards, D65 and the observer of 1931.

These are the most prominent peaks of the mean ε₂ between bands below 11 eV, after smoothing by 0.1 eV. The shares are those of the transitions within 0.25 eV of each, by the shells on which they start and end.

| Energy (eV) | ε₂ | Largest shares |
| --- | --- | --- |
| 1.00 | 10.99 | Re d → Re d 60% and Re d → Ho d 9% |
| 3.76 | 6.91 | Re d → Ho d 39% and Re d → Re d 29% |
| 7.24 | 8.12 | Re d → Ho d 22%, Re d → Re d 17% and H s → Ho d 14% |

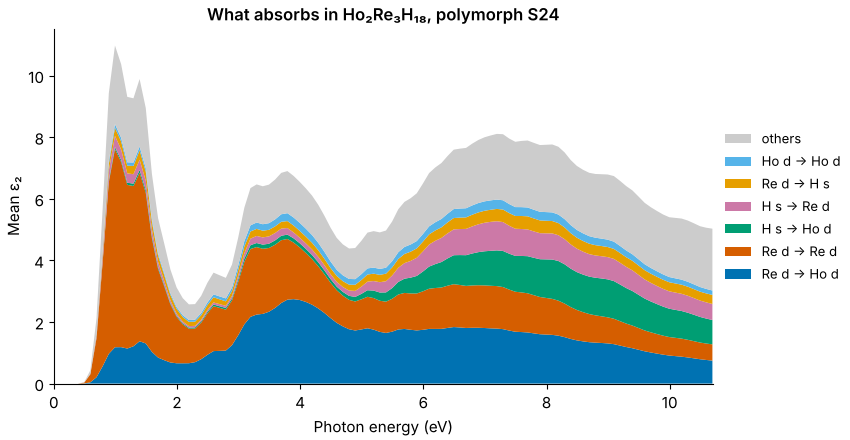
The mean ε₂, moved up by 0.34 eV to HSE06's gap, smoothed by 0.1 eV and split by the shells on which its transitions start and end. The shares are those at the coarser mesh's points, by the states' weights in the atoms' spheres.

#### Energy loss and films

A fast electron loses energy in proportion to −Im(1/ε), which peaks at a plasmon, where ε₁ passes through zero. A peak at which ε₁ stays far from zero comes from transitions between bands, and the main plasmon can lie above the range shown. Local fields, which are left out, move such peaks, and transitions above 30 eV count here only by their static part. The curve is highest near the end of its range, and isn't reliable there, since local fields can damp such a rise strongly and the calculated bands are running out.

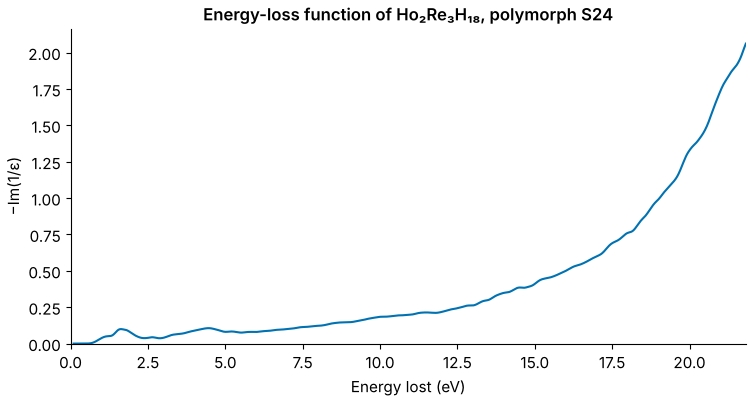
The loss function of the mean permittivity, as fast electrons would see it at small angles, moved up by 0.34 eV to HSE06's gap, smoothed by 0.1 eV.

A free-standing film of thickness d passes the share |(1 − r²) e^(iδ) / (1 − r² e^(2iδ))|² of the light, with r = (√ε − 1)/(√ε + 1) and δ = 2π √ε d/λ. The table gives it in %, for the mean permittivity.

| Wavelength (nm) | 50 nm | 200 nm | 1000 nm |
| --- | --- | --- | --- |
| 193 | 0.5 | 0.0 | 0.0 |
| 248 | 8.9 | 0.0 | 0.0 |
| 355 | 8.2 | 0.0 | 0.0 |
| 405 | 18.2 | 0.5 | 0.0 |
| 486 | 20.6 | 1.7 | 0.0 |
| 589 | 29.0 | 7.4 | 0.0 |
| 656 | 30.1 | 5.9 | 0.0 |
| 1064 | 16.8 | 1.8 | 0.0 |
| 1550 | 18.9 | 12.5 | 0.2 |
| 2500 | 58.8 | 26.2 | 82.3 |

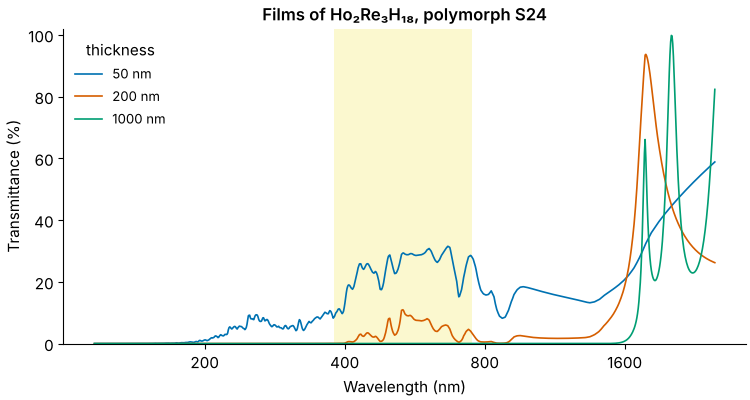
The transmittance of free-standing films of fine grains, with their interference fringes, moved up by 0.34 eV to HSE06's gap. Yellow marks the visible range.

#### Refractive index

Under the gap the principal indices are the roots of the tensor's eigenvalues, and the birefringence is the greatest less the least. The lattice's part, which lowers the index in the infrared, is left out.

| Wavelength (nm) | Least | Middle | Greatest | Mean | Birefringence |
| --- | --- | --- | --- | --- | --- |
| 2500 | 3.138 | 3.286 | 4.889 | 3.771 | 1.751 |
| 5000 | 3.088 | 3.242 | 4.562 | 3.631 | 1.474 |

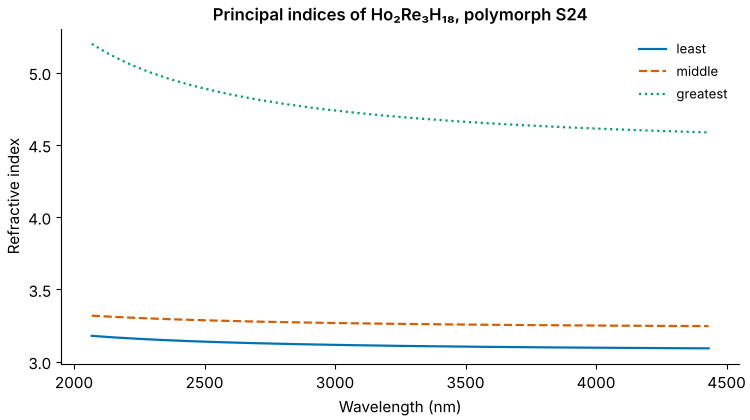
The three principal refractive indices where the crystal doesn't absorb by direct transitions, moved up by 0.34 eV to HSE06's gap. The lattice's part is left out.

Up to 0.52 eV the mean permittivity fits Sellmeier's form n² = 8.9544 + 4.3598 λ²/(λ² − 1.62963), with λ in µm, and misses by 1.0e-03 as a root mean square. From it come the group index, n − λ dn/dλ, and the dispersion of the group velocity, λ³/(2πc²) d²n/dλ². The lattice's part, which turns the dispersion negative in the infrared, is left out.

| Wavelength (nm) | Index | Group index | Dispersion (fs²/mm) |
| --- | --- | --- | --- |
| 2500 | 3.854 | 4.394 | 10205 |

#### As a solar absorber

A film of thickness d with a mirror behind it absorbs the share 1 − exp(−2αd) of each energy in the standard spectrum AM1.5G (ASTM G173, 1000 W/m²), which gives its short-circuit current J. Its dark current is taken as the emission of a perfect absorber with its gap of 0.3522 eV, without spin–orbit coupling, at 300 K: J₀ = 2πq (kT)³ (x² + 2x + 2) exp(−x)/(h³c²) = 7.12e-02 mA/cm², with q the electron's charge and x the gap over kT. So a weak edge lowers the current, and isn't allowed to raise the open-circuit voltage, V = kT ln(J/J₀ + 1)/q. The efficiency is the greatest power on the diode's curve, J × V × the fill factor, over the sunlight's. All the sunlight above the gap would give 67.7 mA/cm² and 7.4%, which is Shockley and Queisser's limit. Defects, reflection and transport are left out.

| Thickness (nm) | J (mA/cm²) | Share of the light above the gap (%) | V (V) | Fill factor | Efficiency (%) |
| --- | --- | --- | --- | --- | --- |
| 50 | 44.02 | 65 | 0.166 | 0.602 | 4.4 |
| 100 | 53.54 | 79 | 0.171 | 0.609 | 5.6 |
| 200 | 57.61 | 85 | 0.173 | 0.611 | 6.1 |
| 500 | 59.47 | 88 | 0.174 | 0.612 | 6.3 |
| 1000 | 60.12 | 89 | 0.174 | 0.613 | 6.4 |
| 2000 | 60.46 | 89 | 0.174 | 0.613 | 6.5 |
| 5000 | 60.66 | 90 | 0.174 | 0.613 | 6.5 |

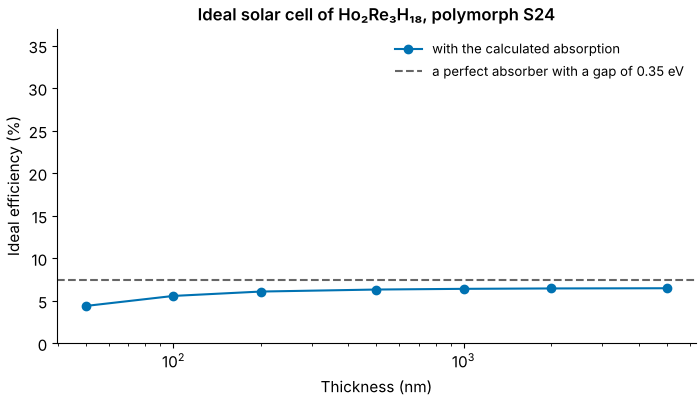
An ideal solar cell's efficiency against the film's thickness, with two passes of the light and a perfect absorber's dark current.

#### Error bars

Each value was found again from the coarser mesh's spectrum, and with the gap raised by its own error bar. Its error bar is the root of the sum of the two changes' squares. That covers the sampling of the Brillouin zone alone, and not along a₂, where both meshes have the same count. The last column has each value with r²SCAN+rVV10's own gap, and so shows how much it hangs on the functional. Neither covers excitons, local fields or the lattice's motion.

|  | Finer mesh | Coarser mesh | Gap raised by its error bar | ± | With no shift |
| --- | --- | --- | --- | --- | --- |
| Mean electronic permittivity after the shift | 13.312 | 10.631 | 13.009 | 2.698 | 16.201 |
| Least principal permittivity | 9.448 | 10.321 | 9.317 | 0.882 | 10.550 |
| Greatest principal permittivity | 20.060 | 10.995 | 19.429 | 9.086 | 26.446 |
| Mean index at 2500 nm | 3.7713 | 3.3266 | 3.7065 | 0.4494 | – |
| Birefringence at 2500 nm without local fields | 1.7509 | 0.1201 | 1.6429 | 1.6343 | – |
| Energy at which absorption first reaches 1 per µm (eV) | 0.724 | 1.101 | 0.774 | 0.381 | 0.398 |
| Absorption 0.5 eV above the least direct gap (1/µm) | 16.21 | 13.85 | 16.97 | 2.48 | 11.20 |
| Absorption 1 eV above the least direct gap (1/µm) | 13.66 | 22.49 | 14.35 | 8.85 | 10.50 |
| Ideal solar efficiency of a 500 nm film (%) | 6.33 | 4.43 | 8.10 | 2.60 | – |
| Ideal solar efficiency of a 2 µm film (%) | 6.46 | 4.46 | 8.27 | 2.70 | – |
| Solar limit of a perfect absorber with the same gap (%) | 7.39 | 7.39 | 9.90 | 2.50 | – |
| Reflectance at 589 nm (%) | 22.03 | 24.53 | 20.86 | 2.76 | 25.09 |

The error bar of HSE06's gaps is the 0.0525 eV between its two meshes, and covers the mesh alone.

#### Limits

The least gap is 0.35 eV under the least direct one, and absorption between the two, which needs a phonon, is left out.

Carriers that heat excites across so narrow a gap are left out of the infrared index.

The shift rests on HSE06. Another hybrid can give another gap, which the error bars don't cover.

Local fields differ between the axes, so they can change the birefringence by far more than its error bar here. A self-consistent response to a field includes them, and this spectrum doesn't.



Further known sources of error: the limited number of empty bands.

## Fermi surface and conduction of Ho2Re3H18 (S24)

The bands are VASP's, in r²SCAN, with a Hubbard U where the polymorph has one.

The values are those of state S24, which stands for the polymorph.

The cell, in Å, is the one relaxed in r²SCAN+rVV10, with 46 atoms. Tensors are in its Cartesian frame.

```
    4.5650     0.0002    -0.0037
   -2.2613     8.0554     0.0055
   -0.2494    -2.5893     9.1416
```

The density was found in r²SCAN without spin polarisation or U, in VASP, with plane waves to 500 eV on a 7×4×4 mesh. The levels were then calculated on a 16×10×8 mesh, at 644 distinct points, and BoltzTraP2's Fourier series carried them to a 125×63×55 one. All that took 868 s on 60 CPUs (Intel Xeon). These are the levels of the 4 bands that come nearest to the Fermi level, in eV from VASP's value of it, at the 120 points where one is nearest.

| k | Band 79 | Band 80 | Band 81 | Band 82 |
| --- | --- | --- | --- | --- |
| (0, 0.3, 0) | −0.722 | −0.372 | −0.004 | 1.117 |
| (−0.062, 0.4, 0) | −0.744 | −0.371 | −0.005 | 1.061 |
| (0, −0.4, 0.125) | −0.732 | −0.353 | −0.009 | 1.045 |
| (0, 0.4, 0.125) | −0.719 | −0.347 | 0.011 | 1.010 |
| (0.062, 0.4, 0.125) | −0.737 | −0.356 | −0.018 | 0.977 |
| (0.062, 0.5, 0.125) | −0.751 | −0.357 | −0.019 | 0.995 |
| (0.5, 0.5, 0.5) | −1.234 | −0.830 | −0.610 | 0.021 |
| (0.062, 0.4, 0) | −0.740 | −0.361 | 0.022 | 1.019 |
| (0, 0.5, 0.125) | −0.729 | −0.342 | 0.022 | 1.007 |
| (0.5, 0.4, 0.5) | −1.224 | −0.833 | −0.618 | 0.022 |
| (0.5, 0.4, 0.375) | −1.219 | −0.896 | −0.536 | 0.024 |
| (0.5, 0.5, 0.375) | −1.226 | −0.895 | −0.526 | 0.024 |
| (−0.062, 0.5, 0.125) | −0.739 | −0.359 | −0.025 | 0.976 |
| (0.5, −0.4, 0.375) | −1.214 | −0.898 | −0.533 | 0.026 |
| (0.5, 0.3, 0.5) | −1.210 | −0.840 | −0.639 | 0.026 |
| (0.5, 0.2, 0.5) | −1.201 | −0.858 | −0.663 | 0.028 |
| (0.5, 0.3, 0.375) | −1.205 | −0.899 | −0.560 | 0.029 |
| (0.5, 0, 0.5) | −1.178 | −0.904 | −0.681 | 0.029 |
| (0.5, 0.1, 0.5) | −1.187 | −0.888 | −0.677 | 0.029 |
| (0.062, 0.3, 0) | −0.734 | −0.378 | −0.030 | 1.062 |
| (0.5, −0.3, 0.375) | −1.194 | −0.911 | −0.549 | 0.030 |
| (0, 0.3, 0.125) | −0.712 | −0.368 | −0.031 | 1.041 |
| (0.5, 0, 0.375) | −1.157 | −0.968 | −0.597 | 0.031 |
| (0.5, −0.2, 0.375) | −1.181 | −0.934 | −0.568 | 0.031 |
| (0.5, −0.1, 0.375) | −1.171 | −0.959 | −0.585 | 0.031 |
| (0.062, 0.5, 0) | −0.746 | −0.358 | 0.032 | 1.017 |
| (0.5, 0.5, 0.25) | −1.205 | −0.978 | −0.398 | 0.032 |
| (0.5, 0.1, 0.375) | −1.159 | −0.946 | −0.599 | 0.032 |
| (0.5, 0.2, 0.375) | −1.182 | −0.914 | −0.585 | 0.032 |
| (0.5, 0.4, 0.25) | −1.198 | −0.977 | −0.408 | 0.033 |
| (0.5, 0, 0.25) | −1.119 | −1.054 | −0.463 | 0.037 |
| (0.5, −0.4, 0.25) | −1.193 | −0.981 | −0.404 | 0.037 |
| (0.5, 0.3, 0.25) | −1.175 | −0.980 | −0.431 | 0.038 |
| (0.5, −0.1, 0.25) | −1.135 | −1.043 | −0.452 | 0.038 |
| (0.5, 0.1, 0.25) | −1.117 | −1.034 | −0.466 | 0.040 |
| (0.5, −0.3, 0.25) | −1.169 | −0.995 | −0.419 | 0.041 |
| (0.5, −0.2, 0.25) | −1.147 | −1.019 | −0.436 | 0.041 |
| (0.5, 0.2, 0.25) | −1.143 | −0.998 | −0.454 | 0.042 |
| (0.5, 0.5, 0.125) | −1.186 | −1.025 | −0.307 | 0.045 |
| (−0.062, −0.4, 0.125) | −0.741 | −0.364 | −0.045 | 0.997 |
| (0.5, 0, 0.125) | −1.120 | −1.078 | −0.364 | 0.046 |
| (0.5, 0.4, 0.125) | −1.176 | −1.023 | −0.317 | 0.047 |
| (−0.062, 0.4, 0.125) | −0.732 | −0.368 | −0.048 | 0.996 |
| (0.5, −0.1, 0.125) | −1.118 | −1.079 | −0.356 | 0.049 |
| (0.5, 0.1, 0.125) | −1.101 | −1.080 | −0.365 | 0.050 |
| (0.5, 0, 0) | −1.136 | −1.069 | −0.328 | 0.051 |
| (0.5, −0.4, 0.125) | −1.175 | −1.028 | −0.314 | 0.051 |
| (0.5, 0.5, 0) | −1.178 | −1.037 | −0.276 | 0.052 |
| (0, 0.4, 0) | −0.728 | −0.351 | 0.053 | 1.066 |
| (0.062, 0.3, 0.125) | −0.726 | −0.373 | −0.053 | 0.997 |
| (−0.438, −0.4, 0.375) | −1.198 | −0.888 | −0.574 | 0.053 |
| (−0.438, −0.3, 0.375) | −1.185 | −0.894 | −0.587 | 0.053 |
| (0.438, 0.3, 0.5) | −1.185 | −0.840 | −0.652 | 0.053 |
| (0.5, 0.3, 0.125) | −1.150 | −1.028 | −0.337 | 0.054 |
| (0.438, 0.4, 0.5) | −1.197 | −0.839 | −0.635 | 0.054 |
| (0.5, 0.1, 0) | −1.123 | −1.074 | −0.326 | 0.055 |
| (0.5, −0.2, 0.125) | −1.123 | −1.065 | −0.345 | 0.055 |
| (0.5, 0.2, 0.125) | −1.120 | −1.050 | −0.356 | 0.056 |
| (0.438, 0.2, 0.5) | −1.177 | −0.857 | −0.676 | 0.056 |
| (0.5, 0.4, 0) | −1.169 | −1.038 | −0.284 | 0.057 |
| (0.5, −0.3, 0.125) | −1.150 | −1.040 | −0.329 | 0.057 |
| (−0.438, 0.5, 0.375) | −1.210 | −0.895 | −0.575 | 0.058 |
| (−0.438, −0.2, 0.375) | −1.181 | −0.911 | −0.610 | 0.059 |
| (0.438, 0.5, 0.5) | −1.209 | −0.847 | −0.632 | 0.059 |
| (0.062, −0.4, 0.125) | −0.748 | −0.372 | −0.060 | 1.049 |
| (0, 0.2, 0) | −0.707 | −0.397 | −0.062 | 1.159 |
| (0.438, 0.1, 0.5) | −1.171 | −0.887 | −0.700 | 0.062 |
| (0.5, 0.2, 0) | −1.120 | −1.066 | −0.317 | 0.063 |
| (0.5, 0.3, 0) | −1.145 | −1.046 | −0.302 | 0.064 |
| (0, −0.3, 0.125) | −0.722 | −0.373 | −0.064 | 1.100 |
| (−0.062, 0.3, 0) | −0.733 | −0.393 | −0.066 | 1.119 |
| (−0.438, 0.4, 0.5) | −1.202 | −0.861 | −0.645 | 0.067 |
| (−0.438, 0.4, 0.375) | −1.208 | −0.905 | −0.592 | 0.068 |
| (−0.438, −0.1, 0.375) | −1.178 | −0.931 | −0.641 | 0.068 |
| (0.438, 0, 0.5) | −1.168 | −0.911 | −0.716 | 0.070 |
| (0.438, 0.3, 0.375) | −1.151 | −0.907 | −0.574 | 0.072 |
| (0.438, 0.2, 0.375) | −1.136 | −0.925 | −0.596 | 0.073 |
| (−0.438, 0.3, 0.5) | −1.184 | −0.874 | −0.672 | 0.074 |
| (−0.438, −0.3, 0.25) | −1.156 | −0.974 | −0.479 | 0.075 |
| (−0.438, −0.4, 0.25) | −1.173 | −0.967 | −0.469 | 0.076 |
| (−0.438, 0.1, 0.5) | −1.174 | −0.906 | −0.719 | 0.076 |
| (0, 0.5, 0) | −0.729 | −0.342 | 0.078 | 1.041 |
| (0, 0.2, 0.125) | −0.700 | −0.397 | −0.078 | 1.073 |
| (0.438, 0.1, 0.375) | −1.127 | −0.962 | −0.616 | 0.078 |
| (0.438, 0.4, 0.375) | −1.169 | −0.905 | −0.559 | 0.078 |
| (−0.438, 0.2, 0.5) | −1.177 | −0.887 | −0.703 | 0.078 |
| (−0.438, 0, 0.375) | −1.165 | −0.941 | −0.669 | 0.079 |
| (−0.438, 0.3, 0.375) | −1.198 | −0.909 | −0.626 | 0.080 |
| (−0.438, −0.2, 0.25) | −1.150 | −0.990 | −0.502 | 0.082 |
| (−0.438, 0.5, 0.25) | −1.188 | −0.972 | −0.476 | 0.087 |
| (−0.438, 0.1, 0.375) | −1.170 | −0.928 | −0.680 | 0.087 |
| (−0.438, 0.2, 0.375) | −1.190 | −0.912 | −0.663 | 0.087 |
| (0.438, 0, 0.375) | −1.127 | −0.995 | −0.628 | 0.089 |
| (0.438, 0.5, 0.375) | −1.184 | −0.911 | −0.560 | 0.089 |
| (0.062, 0.2, 0) | −0.723 | −0.403 | −0.090 | 1.113 |
| (0.125, 0.4, 0) | −0.788 | −0.406 | −0.095 | 0.935 |
| (−0.062, 0.3, 0.125) | −0.722 | −0.390 | −0.095 | 1.035 |
| (−0.062, −0.3, 0.125) | −0.735 | −0.380 | −0.097 | 1.048 |
| (−0.438, −0.1, 0.25) | −1.151 | −1.005 | −0.532 | 0.097 |
| (0.125, 0.5, 0) | −0.798 | −0.408 | −0.099 | 0.953 |
| (0.438, −0.1, 0.375) | −1.135 | −0.992 | −0.629 | 0.100 |
| (0.062, 0.2, 0.125) | −0.717 | −0.401 | −0.101 | 1.032 |
| (0.438, −0.4, 0.375) | −1.183 | −0.922 | −0.575 | 0.101 |
| (0.438, 0.2, 0.25) | −1.101 | −0.992 | −0.495 | 0.102 |
| (0.438, 0.3, 0.25) | −1.114 | −0.976 | −0.475 | 0.104 |
| (0, 0.1, 0) | −0.692 | −0.411 | −0.106 | 1.180 |
| (−0.438, 0.4, 0.25) | −1.193 | −0.979 | −0.500 | 0.106 |
| (0.438, −0.3, 0.375) | −1.162 | −0.940 | −0.597 | 0.108 |
| (0.438, −0.2, 0.375) | −1.144 | −0.966 | −0.618 | 0.108 |
| (−0.438, −0.3, 0.125) | −1.132 | −1.010 | −0.408 | 0.110 |
| (0.438, 0.1, 0.25) | −1.096 | −1.026 | −0.516 | 0.111 |
| (0, 0.5, 0.25) | −0.728 | −0.346 | −0.114 | 0.889 |
| (0, −0.2, 0.125) | −0.701 | −0.396 | −0.115 | 1.140 |
| (−0.438, −0.4, 0.125) | −1.147 | −1.007 | −0.402 | 0.116 |
| (0.062, −0.3, 0.125) | −0.731 | −0.393 | −0.116 | 1.109 |
| (−0.438, −0.2, 0.125) | −1.127 | −1.021 | −0.429 | 0.116 |
| (−0.438, 0, 0.25) | −1.137 | −1.017 | −0.561 | 0.116 |
| (0.438, 0.4, 0.25) | −1.133 | −0.977 | −0.466 | 0.116 |
| (0, 0.4, 0.25) | −0.701 | −0.345 | −0.117 | 0.880 |
| (0, 0.1, 0.125) | −0.685 | −0.418 | −0.119 | 1.101 |

For the density VASP printed:

```
       N       E                     dE             d eps       ncg     rms          rms(c)
DAV:   1    -0.590194043986E+03   -0.59019E+03   -0.54499E+00 25050   0.108E+01    0.186E+01
DAV:   2    -0.589698881388E+03    0.49516E+00   -0.29954E+00 25290   0.591E+00    0.205E+01
DAV:   3    -0.589456297423E+03    0.24258E+00   -0.36046E-01 23930   0.197E+00    0.231E+01
DAV:   4    -0.589490532428E+03   -0.34235E-01   -0.77588E-02 26260   0.102E+00    0.338E+01
DAV:   5    -0.589451496253E+03    0.39036E-01   -0.23706E-01 22310   0.171E+00    0.776E+00
DAV:   6    -0.589445788287E+03    0.57080E-02   -0.21903E-02 25450   0.554E-01    0.523E+00
DAV:   7    -0.589445756580E+03    0.31707E-04   -0.35507E-03 23890   0.173E-01    0.409E+00
DAV:   8    -0.589444427692E+03    0.13289E-02   -0.48239E-04 24250   0.107E-01    0.303E+00
DAV:   9    -0.589443224732E+03    0.12030E-02   -0.13012E-03 23540   0.166E-01    0.989E-01
DAV:  10    -0.589443141057E+03    0.83675E-04   -0.92040E-04 23610   0.980E-02    0.646E-01
DAV:  11    -0.589443040027E+03    0.10103E-03   -0.48567E-04 20620   0.761E-02    0.329E-01
DAV:  12    -0.589443050762E+03   -0.10735E-04   -0.64999E-05 11480   0.283E-02    0.120E-01
DAV:  13    -0.589443049556E+03    0.12065E-05   -0.15373E-05  9600   0.311E-02
   1 F= -.58944305E+03 E0= -.58944024E+03  d E =-.561445E-02
```

### The Fermi surface

Counting the electrons on the fine mesh at 300 K puts the Fermi level −3 meV from VASP's. The sheets are:

| Band | Share of the zone filled | States per eV and cell | Speed (10⁶ m/s) | Width (eV) |
| --- | --- | --- | --- | --- |
| 81 | 0.987 | 0.446 | 0.20 | 0.88 |
| 82 | 0.013 | 0.861 | 0.12 | 1.17 |

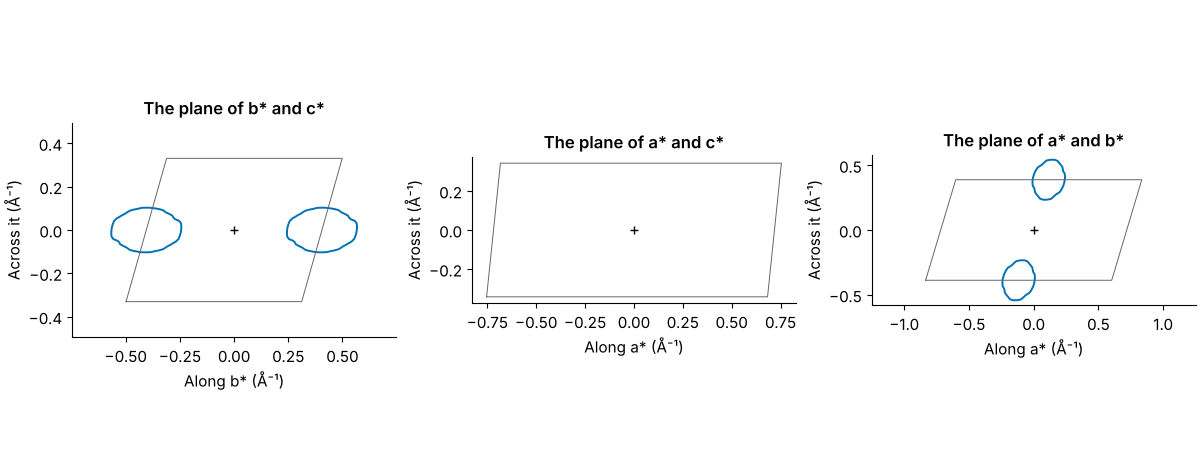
The Fermi surface of Ho2Re3H18 (S24), cut by three planes through Γ, which the cross marks. The grey outline is one cell of the reciprocal lattice, whose a*, b* and c* lie along the Cartesian directions (0.96, 0.27, 0.10), (0.00, 0.96, 0.27) and (0.00, 0.00, 1.00). No sheet crosses a plane that is empty. Colours tell the bands apart.

### Conduction

With one time τ between collisions, σ/τ = e² ∑ vv (−∂f/∂E) over a unit volume. At 300 K, in 10¹⁹ S/(m s), it is:

```
    0.840     0.002    -0.032
    0.002     0.160    -0.073
   -0.032    -0.073     0.396
```

Each principal value gives a plasma energy ħ√(σ/τε₀). With one free path λ instead, σ/λ is the same sum with each term over its speed. In 10¹⁴ S/m² it is:

```
    0.511    -0.001    -0.007
   -0.001     0.094    -0.033
   -0.007    -0.033     0.196
```

2 bands cross the Fermi level, with 0.028 states per eV and atom and a root mean square speed of 0.15×10⁶ m/s. The unscreened plasma energies along the principal axes are 0.26, 0.45 and 0.64 eV. The product of the resistivity and the free path is 370×10⁻¹⁶ Ω m², the inverse of the mean σ/λ, which is for grains side by side.

| T (K) | Fermi level (meV) | States per eV and atom | σ/τ (S/(m s)) | σ/τ on the coarser mesh | S (μV/K) | S on the coarser mesh |
| --- | --- | --- | --- | --- | --- | --- |
| 300 | −3 | 0.0284 | 4.65×10¹⁸ | 4.48×10¹⁸ | −36.0 | −27.5 |
| 600 | −22 | 0.0308 | 8.07×10¹⁸ | 7.83×10¹⁸ | −17.0 | −13.9 |
| 900 | −26 | 0.0347 | 1.12×10¹⁹ | 1.10×10¹⁹ | −6.5 | −6.5 |

### Limits

Spin–orbit coupling, which is strong on Re, may split bands and reshape the sheets. A mesh twice as coarse, on the same density, changes the mean σ/τ by 4%, and a Fourier series smooths the places where bands cross. Spin–orbit coupling is left out. The time between collisions wasn't calculated, since that needs the coupling to phonons, so no resistivity is predicted. One time for all carriers often gives a metal's Seebeck coefficient the wrong sign.
